# Simulated properties of Sm4Au3Br11, polymorph S4

The nominal charges in Sm4Au3Br11 are Sm +2, Au +1 and Br -1. A structure search gave the polymorphs and their orderings their names. “The learned potential” is the interatomic potential of that search. Our DFT code, like VASP, is a plane-wave DFT code. These logs supplement a report on the compound, whose other calculations supply the inputs that aren't derived here.

S4, an ordered state, as partly relaxed in r²SCAN+rVV10 with no U, in fractional coordinates:
P-1; a 7.600, b 8.265, c 18.061, α 96.0, β 101.3, γ 90.8
Sm 2i 0.648 0.653 0.619
Sm 2i 0.349 0.845 0.381
Sm 2i 0.992 0.458 0.862
Sm 2i 0.011 0.957 0.846
Au 2i 0.150 0.810 0.014
Au 2i 0.204 0.126 0.013
Au 2i 0.430 0.893 0.945
Br 2i 0.696 0.876 0.501
Br 2i 0.706 0.380 0.504
Br 2i 0.245 0.499 0.016
Br 2i 0.261 0.218 0.843
Br 2i 0.730 0.304 0.169
Br 2i 0.268 0.294 0.184
Br 2i 0.726 0.188 0.818
Br 2i 0.941 0.424 0.692
Br 2i 0.564 0.587 0.327
Br 2i 0.052 0.079 0.320
Br 2i 0.438 0.912 0.672
Sm has 5 or 7 Br at 2.87–3.12 Å; Au has 1 to 3 Br at 2.57–3.34 Å; Au–Au contacts of 2.56 Å.
By those neighbours, the Sm polyhedra share corners, edges and faces with one another and form sheets; the Au polyhedra share corners with one another and form isolated groups. All the bonds between cations and anions together form sheets.

A calculation below may use another cell or other axes, or relax the structure again.

## Magnetism of Sm4Au3Br11, polymorph S4

These runs look for the magnetic ground state. They fix a Hubbard U, try several fillings of the open shells, and go on to compare spin orders where there are any to compare.

Starting structure, polymorph S4, from a relaxation in r²SCAN+rVV10 that didn't meet its tolerances
atoms  volume (Å³ an atom)
36     30.705

Our DFT code, linear response in r²SCAN+U, polymorph S4, in a first state, with U in = Sm 4.0 eV, cell repeated 1×1×1
Crystal: 36 atoms, lattice volume = 1105.397 Å³
The response gave no U.

Our DFT code, linear response in r²SCAN+U, polymorph S4, in the lowest state of an earlier search, with U in = Sm 4.0 eV, cell repeated 1×1×1
Crystal: 36 atoms, lattice volume = 1105.397 Å³
The response gave no U.

Mean energy of the shell's filled levels (eV), polymorph S4, and the U at which r²SCAN+U meets HSE06: U in + (HSE06 − at U in) / (at U in + 1 − at U in)
element  measured from                       HSE06   at U in  at U in + 1  U (eV)
Sm       the mean of the filled Br p levels  -0.008  -0.511   -1.006       2.99

Our DFT code, linear response in r²SCAN+U, polymorph S4, in the lowest state of the search below, with U in = Sm 2.99 eV, cell repeated 1×1×1
Crystal: 36 atoms, lattice volume = 1105.397 Å³
The response gave no U.

Mean energy of the shell's filled levels (eV), polymorph S4, and the U at which r²SCAN+U meets HSE06: U in + (HSE06 − at U in) / (at U in + 1 − at U in)
element  measured from                       HSE06   at U in  at U in + 1  U (eV)
Sm       the mean of the filled Br p levels  -0.008  -0.004   -0.506       3.0

U by element, polymorph S4. The U used comes from the state before the last search, as the mean over that element's sites, and the last column is how far it moves when recalculated in that search's lowest state
element  U used (eV)  from              change (eV)
Sm       2.99         matched to HSE06  0.01

Occupation-matrix control in r²SCAN+U, polymorph S4, Sm with 5 electrons: 38 of 38 starts converged (its two orbital bases give 37 distinct high-spin fillings), and the lowest 10 are listed. Heights are counted from the state that the search began with, which lies below them all.

start                                           above lowest (eV an ion)  gap (eV)  moments (μB)
↑ x3 x(y2-z2) y(z2-x2) z(x2-y2) xyz, ↓ none     0.0015                    0.00      Sm |m| 5.32 to 5.42
↑ x3 z3 y(z2-x2) z(x2-y2) xyz, ↓ none           0.0016                    0.00      Sm |m| 5.32 to 5.42
↑ xz2 z(x2-y2) xyz x(x2-3y2) y(3x2-y2), ↓ none  0.0017                    0.00      Sm |m| 5.32 to 5.43
↑ x3 z3 x(y2-z2) y(z2-x2) xyz, ↓ none           0.0017                    0.00      Sm |m| 5.32 to 5.43
↑ z3 xz2 z(x2-y2) xyz y(3x2-y2), ↓ none         0.0019                    0.00      Sm |m| 5.32 to 5.42
↑ x3 y3 z3 y(z2-x2) xyz, ↓ none                 0.0019                    0.00      Sm |m| 5.32 to 5.42
↑ x3 y3 x(y2-z2) y(z2-x2) xyz, ↓ none           0.0022                    0.00      Sm |m| 5.32 to 5.43
↑ z3 yz2 z(x2-y2) xyz x(x2-3y2), ↓ none         0.0030                    0.00      Sm |m| 5.32 to 5.42
↑ x3 y3 z3 x(y2-z2) xyz, ↓ none                 0.0045                    0.00      Sm |m| 5.32 to 5.44
↑ x3 y3 z3 x(y2-z2) y(z2-x2), ↓ none            0.0049                    0.00      Sm |m| 5.32 to 5.44

The routes to the ground state at that U, polymorph S4. Each is named for its start, which the run is free to leave. The fillings tried have the nominal charge's count of electrons, or one within an electron of it. Where none of them beat the state that the search began with, an element's lowest filling is that state's
route                          E (eV)         gap (eV)  moments (μB)
lowest of all                  -206545.28565  0.0       Sm +5.32,+5.32,+5.33,+5.33,+5.42,+5.36,+5.36,+5.42
each element's lowest filling  -206545.28565  0.0       Sm +5.32,+5.32,+5.33,+5.33,+5.42,+5.36,+5.36,+5.42
Our code's search              -206542.75552  0.0       Sm -5.36,-5.34,-5.34,-1.19,-5.46,-5.39,+5.39,+5.43
U-ramping                      not converged            none

Unlike fillings after relaxation of the cell and atoms in r²SCAN+U+D4, polymorph S4. The spin orders are calculated on filling 2
state      atoms  volume (Å³ an atom)  space group  E (eV)         gap (eV)  moments (μB)
filling 1  36     30.915               P-1          -206549.12962  0.0       Sm +5.33,+5.33,+5.35,+5.34,+5.44,+5.38,+5.38,+5.45
filling 2  36     30.949               P-1          -206549.14147  0.0       Sm +5.34,+5.34,+5.36,+5.36,+5.45,+5.39,+5.39,+5.45

The primitive cell to which the supercells and wavevectors below refer, and its spins, polymorph S4
a =   7.6222   0.1033  -0.0086  (Å; length 7.623)
b =  -0.0050   8.4517  -0.0303  (Å; length 8.452)
c =  -3.6087  -2.1056  17.3064  (Å; length 17.804)
element  fractional position   moment (μB)
Sm       0.6717 0.6516 0.6141  +5.34
Sm       0.3285 0.3490 0.3856  +5.34
Sm       0.3245 0.8468 0.3820  +5.36
Sm       0.6757 0.1537 0.6177  +5.36
Sm       0.0278 0.4600 0.8583  +5.45
Sm       0.0826 0.9577 0.8359  +5.39
Sm       0.9178 0.0428 0.1637  +5.39
Sm       0.9724 0.5406 0.1414  +5.45

Collinear spin orders in r²SCAN+U, polymorph S4, with the occupation matrices held (which in tests changed such energies by up to about a third): the lowest 14 of 31, each against parallel spins in its own supercell (rows of the matrix on the primitive cell)
supercell    spins             above parallel (meV a primitive cell)  gap (eV)
100/010/001  uuuudddd          1.142                                  0.00
101/010/002  ddddduuduuuuuddu  5.658                                  0.00
100/010/001  udduuudd          13.152                                 0.00
100/010/001  uddudduu          14.912                                 0.00
110/020/001  ududdduuduuuuudd  20.978                                 0.00
100/010/001  uuuduudd          22.516                                 0.00
100/010/001  ududdduu          26.271                                 0.00
100/010/001  udduduuu          26.997                                 0.00
110/020/001  ududdudddududduu  27.127                                 0.00
100/010/001  udduuudu          31.909                                 0.00
100/010/001  uuudduuu          32.919                                 0.00
100/010/001  uuuuuddu          33.546                                 0.00
100/010/001  uduuduuu          34.441                                 0.01
100/010/001  uudddddd          34.517                                 0.00

The order that is called the lowest from here on, polymorph S4
uuuuuuuu in 100/010/001

The lowest order after its own relaxation in r²SCAN+U+D4, polymorph S4
state         atoms  volume (Å³ an atom)  space group  E (eV)         gap (eV)  moments (μB)
lowest order  36     30.949               P-1          -206549.14147  0.0       Sm +5.34,+5.34,+5.36,+5.36,+5.45,+5.39,+5.39,+5.45

The calculations on polymorph S4 stopped here
The hybrid's relaxation didn't end.

### Limits

An order is the lowest only among the collinear ones that were tried, and on the one state of the open shells that they started from. Any temperature is for classical spins with fitted couplings. For an open f shell that isn't half filled, those leave out the shell's large anisotropy, and the temperature is no prediction.

## Thermal expansion and heat capacity of polymorph S4

The phonons here are calculated in the learned interatomic potential that was used for the structure search.

A harmonic crystal doesn't expand. A real one does because its frequencies change with strain, so that straining it can lower the phonons' free energy at the cost of some elastic energy. Two routes are taken. The first expands to first order about the static structure, which gives every direction. The second finds the least of the free energy over several volumes, which also gives the bulk modulus against temperature, but it keeps the static shape of the cell at each volume. Neither includes the change of frequency that the phonons' own amplitudes bring.

### Polymorph S4

The structure (P-1, 36 atoms) was taken from DFT and relaxed again in the learned potential, since phonons need a structure at rest in the forces that are used. Its volume went from 30.706 to 29.161 Å³ per atom, a change of −5.0%, and the furthest that an atom moved within the cell was 0.271 Å. The conventional cell is then a = 7.545, b = 8.250 and c = 17.290 Å, with α = 95.7°, β = 100.9° and γ = 92.2°.

The force constants come from moving each of the 36 atoms of the primitive cell by ±0.02 Å along three axes, in a supercell of 1440 atoms whose shortest repeat is 37.4 Å. On a mesh of 10×10×4 wave vectors, which avoids Γ, the frequencies reach 6.26 THz and average 3.16 THz. The lowest is 0.12 THz, so none is imaginary.

The mesh's modes are spread as follows, per atom of the crystal. Each mode is divided among the elements by their shares of its kinetic energy.

| Frequency (THz) | All | Br | Sm | Au |
| --- | --- | --- | --- | --- |
| 0.00 to 0.21 | 0.0015 | 0.0006 | 0.0004 | 0.0004 |
| 0.21 to 0.42 | 0.0103 | 0.0042 | 0.0029 | 0.0031 |
| 0.42 to 0.63 | 0.0236 | 0.0098 | 0.0068 | 0.0070 |
| 0.63 to 0.83 | 0.0533 | 0.0205 | 0.0142 | 0.0186 |
| 0.83 to 1.04 | 0.0715 | 0.0241 | 0.0181 | 0.0293 |
| 1.04 to 1.25 | 0.0812 | 0.0272 | 0.0212 | 0.0329 |
| 1.25 to 1.46 | 0.1206 | 0.0413 | 0.0354 | 0.0439 |
| 1.46 to 1.67 | 0.1200 | 0.0441 | 0.0403 | 0.0356 |
| 1.67 to 1.88 | 0.1282 | 0.0499 | 0.0430 | 0.0352 |
| 1.88 to 2.09 | 0.1143 | 0.0492 | 0.0367 | 0.0284 |
| 2.09 to 2.30 | 0.1318 | 0.0684 | 0.0265 | 0.0369 |
| 2.30 to 2.50 | 0.1797 | 0.1198 | 0.0339 | 0.0261 |
| 2.50 to 2.71 | 0.1732 | 0.1154 | 0.0351 | 0.0228 |
| 2.71 to 2.92 | 0.1242 | 0.0829 | 0.0255 | 0.0157 |
| 2.92 to 3.13 | 0.1140 | 0.0797 | 0.0217 | 0.0126 |
| 3.13 to 3.34 | 0.1285 | 0.0996 | 0.0172 | 0.0117 |
| 3.34 to 3.55 | 0.1807 | 0.1443 | 0.0216 | 0.0148 |
| 3.55 to 3.76 | 0.1594 | 0.1230 | 0.0197 | 0.0167 |
| 3.76 to 3.97 | 0.1928 | 0.1553 | 0.0249 | 0.0126 |
| 3.97 to 4.17 | 0.1481 | 0.1149 | 0.0222 | 0.0110 |
| 4.17 to 4.38 | 0.1196 | 0.0842 | 0.0288 | 0.0066 |
| 4.38 to 4.59 | 0.1082 | 0.0731 | 0.0300 | 0.0052 |
| 4.59 to 4.80 | 0.1374 | 0.0935 | 0.0304 | 0.0135 |
| 4.80 to 5.01 | 0.1018 | 0.0635 | 0.0206 | 0.0178 |
| 5.01 to 5.22 | 0.1206 | 0.0704 | 0.0363 | 0.0138 |
| 5.22 to 5.43 | 0.0928 | 0.0483 | 0.0378 | 0.0068 |
| 5.43 to 5.64 | 0.0315 | 0.0164 | 0.0136 | 0.0015 |
| 5.64 to 5.84 | 0.0035 | 0.0017 | 0.0016 | 0.0001 |
| 6.05 to 6.26 | 0.0278 | 0.0080 | 0.0004 | 0.0194 |

#### Heat capacity and entropy

With x = hν/kT, a mode adds k·x²eˣ/(eˣ − 1)² to the heat capacity, k[x/(eˣ − 1) − ln(1 − e⁻ˣ)] to the entropy, and hν/2 + kT ln(1 − e⁻ˣ) to the free energy. These are averaged over the mesh, and given per atom. The mean square frequency is 11.72 THz², which corresponds to a Debye temperature of (h/k)·√(5⟨ν²⟩/3) = 212 K.

| T (K) | Free energy (meV) | Energy (meV) | Entropy (k) | Cv (k) | Cv (J/(g K)) |
| --- | --- | --- | --- | --- | --- |
| 0 | 19.59 | 19.59 | 0.0000 | 0.0000 | 0.0000 |
| 30 | 19.26 | 20.31 | 0.4071 | 0.7910 | 0.0572 |
| 40 | 18.79 | 21.17 | 0.6902 | 1.1908 | 0.0860 |
| 50 | 18.06 | 22.35 | 0.9944 | 1.5370 | 0.1111 |
| 75 | 15.10 | 26.36 | 1.7409 | 2.1253 | 0.1536 |
| 100 | 10.63 | 31.31 | 2.4002 | 2.4414 | 0.1764 |
| 125 | 4.83 | 36.78 | 2.9658 | 2.6188 | 0.1892 |
| 150 | −2.10 | 42.54 | 3.4535 | 2.7254 | 0.1969 |
| 200 | −18.78 | 54.56 | 4.2553 | 2.8396 | 0.2052 |
| 250 | −38.54 | 66.93 | 4.8956 | 2.8955 | 0.2092 |
| 300 | −60.81 | 79.48 | 5.4265 | 2.9267 | 0.2115 |
| 350 | −85.19 | 92.13 | 5.8792 | 2.9458 | 0.2129 |
| 400 | −111.39 | 104.86 | 6.2735 | 2.9584 | 0.2138 |
| 450 | −139.18 | 117.62 | 6.6224 | 2.9670 | 0.2144 |
| 500 | −168.40 | 130.42 | 6.9354 | 2.9732 | 0.2148 |
| 600 | −230.58 | 156.08 | 7.4782 | 2.9814 | 0.2154 |
| 700 | −297.05 | 181.79 | 7.9382 | 2.9863 | 0.2158 |
| 800 | −367.21 | 207.54 | 8.3372 | 2.9895 | 0.2160 |
| 900 | −440.61 | 233.31 | 8.6895 | 2.9917 | 0.2162 |
| 1000 | −516.87 | 259.10 | 9.0047 | 2.9933 | 0.2163 |

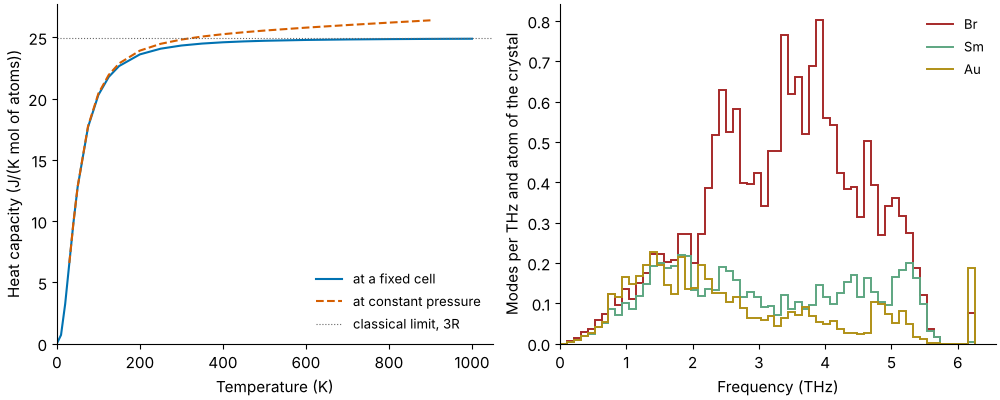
The lattice's heat capacity in S4 (left), and the density of the phonons from which it comes, divided among the elements by their shares of each mode's kinetic energy (right). The curve at constant pressure ends before the strain from warming passes 1.7% in the mean or 3% in one direction.

#### Stiffness

The cell was strained by ±0.6% in each of the six Voigt directions, with shears as engineering strains, and its atoms were relaxed each time. x, y and z are the Cartesian axes in which the conventional cell's unit vectors are a = (1.000, −0.012, 0.006), b = (−0.026, 1.000, 0.003), c = (−0.196, −0.107, 0.975). Stresses are in GPa, and positive in tension.

| Strain | xx | yy | zz | yz | xz | xy | Energy (meV/atom) | Largest shift (Å) |
| --- | --- | --- | --- | --- | --- | --- | --- | --- |
| +xx | 0.247 | 0.072 | 0.073 | 0.004 | 0.012 | −0.010 | 0.137 | 0.016 |
| −xx | −0.265 | −0.078 | −0.079 | −0.004 | −0.012 | 0.012 | 0.146 | 0.016 |
| +yy | 0.072 | 0.319 | 0.115 | 0.001 | 0.024 | 0.004 | 0.176 | 0.015 |
| −yy | −0.078 | −0.333 | −0.119 | 0.000 | −0.024 | −0.003 | 0.181 | 0.014 |
| +zz | 0.074 | 0.116 | 0.296 | 0.001 | 0.079 | 0.014 | 0.166 | 0.025 |
| −zz | −0.078 | −0.120 | −0.315 | −0.003 | −0.084 | −0.016 | 0.171 | 0.026 |
| +yz | 0.004 | −0.001 | 0.000 | 0.112 | 0.005 | 0.028 | 0.065 | 0.009 |
| −yz | −0.004 | −0.002 | −0.005 | −0.113 | −0.005 | −0.029 | 0.065 | 0.008 |
| +xz | 0.012 | 0.023 | 0.080 | 0.004 | 0.052 | 0.003 | 0.029 | 0.013 |
| −xz | −0.012 | −0.024 | −0.083 | −0.005 | −0.052 | −0.003 | 0.029 | 0.013 |
| +xy | −0.010 | 0.003 | 0.014 | 0.028 | 0.004 | 0.027 | 0.018 | 0.016 |
| −xy | 0.011 | −0.003 | −0.016 | −0.028 | −0.003 | −0.028 | 0.018 | 0.016 |

Each column of the stiffness is the difference between two such stresses over 0.012. So C₁₁ = (0.247 − (−0.265))/0.012 = 42.6 GPa. Making the matrix symmetric and giving it the relaxed structure's symmetry changes no entry by more than 0.1 GPa.

| C (GPa) | xx | yy | zz | yz | xz | xy |
| --- | --- | --- | --- | --- | --- | --- |
| xx | 42.6 | 12.5 | 12.7 | 0.6 | 2.0 | −1.8 |
| yy | 12.5 | 54.4 | 19.6 | 0.1 | 3.9 | 0.6 |
| zz | 12.7 | 19.6 | 50.9 | 0.4 | 13.6 | 2.5 |
| yz | 0.6 | 0.1 | 0.4 | 18.8 | 0.8 | 4.7 |
| xz | 2.0 | 3.9 | 13.6 | 0.8 | 8.7 | 0.5 |
| xy | −1.8 | 0.6 | 2.5 | 4.7 | 0.5 | 4.6 |

Its least eigenvalue is 2.8 GPa, so it resists every strain. Its inverse is the compliance S, and one over the sum of S's upper left nine entries is the static bulk modulus under even pressure, 20.2 GPa.

#### Grüneisen parameters

The force constants were calculated again in each of the twelve strained cells. A mode with eigenvector e and angular frequency ω then has γᵢ = −⟨e|∂D/∂εᵢ|e⟩/(2ω²) = −∂ln ω/∂εᵢ, where D is the dynamical matrix, and its volume parameter is the mean of γ along x, y and z. The optical modes at Γ are these. Modes within 0.005 THz share their mean. No separate long-range electric term is added to the phonons, so the splitting of longitudinal from transverse optical modes is missing at Γ and rough near it.

| Mode | THz | Mostly | γ xx | γ yy | γ zz | γ volume |
| --- | --- | --- | --- | --- | --- | --- |
| 4 | 0.71 | Au 41% | 1.46 | 2.12 | 2.30 | 1.96 |
| 5 | 0.72 | Br 56% | 0.10 | −0.29 | 1.17 | 0.33 |
| 6 | 0.89 | Au 37% | −0.98 | 5.13 | 5.21 | 3.12 |
| 7 | 0.93 | Au 41% | 0.91 | 1.89 | 2.32 | 1.71 |
| 8 | 1.17 | Au 69% | −1.38 | 1.39 | 0.53 | 0.18 |
| 9 | 1.22 | Br 40% | 0.75 | 1.70 | 1.36 | 1.27 |
| 10 | 1.27 | Au 50% | 0.41 | 1.04 | 2.75 | 1.40 |
| 11 | 1.37 | Au 51% | 0.07 | 1.20 | 1.59 | 0.95 |
| 12 | 1.40 | Au 51% | 0.54 | 2.15 | 1.28 | 1.32 |
| 13 | 1.46 | Br 39% | −0.26 | 0.56 | 2.36 | 0.89 |
| 14 | 1.51 | Sm 48% | −0.43 | 0.28 | 1.18 | 0.35 |
| 15 | 1.52 | Au 62% | −0.43 | 0.28 | 1.18 | 0.35 |
| 16 | 1.56 | Sm 49% | 0.19 | 0.57 | 1.49 | 0.75 |
| 17 | 1.56 | Au 45% | 0.19 | 0.57 | 1.49 | 0.75 |
| 18 | 1.59 | Au 52% | 0.52 | 0.94 | 2.54 | 1.33 |
| 19 | 1.63 | Br 40% | 0.99 | 1.02 | 1.96 | 1.32 |
| 20 | 1.73 | Sm 47% | 0.04 | 0.98 | 1.16 | 0.73 |
| 21 | 1.83 | Au 72% | 1.61 | −0.04 | 1.38 | 0.98 |
| 22 | 1.85 | Br 39% | 1.59 | 0.23 | 3.03 | 1.62 |
| 23 | 1.88 | Br 59% | 0.65 | 0.45 | 2.34 | 1.15 |
| 24 | 1.96 | Br 38% | 1.14 | 0.67 | 2.82 | 1.55 |
| 25 | 1.98 | Br 50% | 0.41 | 0.34 | 2.71 | 1.16 |
| 26 | 2.03 | Sm 48% | 0.64 | 0.74 | 1.68 | 1.02 |
| 27 | 2.11 | Au 48% | 1.24 | 0.91 | 2.20 | 1.45 |
| 28 | 2.11 | Au 47% | 1.24 | 0.91 | 2.20 | 1.45 |
| 29 | 2.17 | Sm 46% | 0.74 | −0.79 | 3.89 | 1.28 |
| 30 | 2.18 | Br 79% | 0.32 | −0.12 | 3.06 | 1.09 |
| 31 | 2.25 | Br 58% | 0.80 | 0.70 | 1.57 | 1.02 |
| 32 | 2.28 | Br 71% | 0.49 | 2.06 | 0.33 | 0.96 |
| 33 | 2.40 | Br 68% | 0.60 | 1.56 | 1.33 | 1.16 |
| 34 | 2.42 | Br 75% | 0.71 | 1.92 | 0.95 | 1.19 |
| 35 | 2.44 | Br 71% | 0.40 | 0.70 | 1.21 | 0.77 |
| 36 | 2.46 | Br 58% | 0.23 | 1.62 | 1.69 | 1.18 |
| 37 | 2.47 | Br 85% | 0.62 | 0.99 | 2.59 | 1.40 |
| 38 | 2.50 | Br 84% | 0.65 | 1.30 | 3.26 | 1.74 |
| 39 | 2.58 | Br 76% | 0.42 | 0.78 | 2.36 | 1.19 |
| 40 | 2.63 | Br 51% | 1.25 | 1.88 | 0.91 | 1.35 |
| 41 | 2.66 | Br 86% | 0.64 | 1.85 | 1.24 | 1.24 |
| 42 | 2.69 | Br 65% | 0.83 | 0.66 | 2.94 | 1.48 |
| 43 | 2.70 | Br 82% | 0.64 | 0.29 | 2.31 | 1.08 |
| 44 | 2.81 | Br 51% | 0.95 | 1.32 | 1.73 | 1.33 |
| 45 | 2.85 | Br 60% | 0.86 | 1.31 | 0.76 | 0.98 |
| 46 | 2.86 | Br 75% | 0.82 | 0.95 | 1.22 | 1.00 |
| 47 | 2.88 | Br 61% | 0.24 | 1.41 | 1.11 | 0.92 |
| 48 | 2.93 | Br 87% | 0.84 | 1.66 | 0.95 | 1.15 |
| 49 | 2.99 | Br 69% | 0.87 | 1.18 | 0.62 | 0.89 |
| 50 | 2.99 | Br 78% | 0.87 | 1.18 | 0.62 | 0.89 |
| 51 | 3.01 | Br 79% | 1.48 | 2.33 | 1.05 | 1.62 |
| 52 | 3.14 | Br 66% | 1.36 | 1.09 | 0.84 | 1.10 |
| 53 | 3.16 | Br 70% | 0.62 | 1.23 | 0.77 | 0.88 |
| 54 | 3.20 | Br 97% | 0.15 | 1.04 | 0.39 | 0.52 |
| 55 | 3.23 | Br 74% | 0.55 | 1.48 | 1.46 | 1.16 |
| 56 | 3.26 | Br 68% | 0.63 | 0.99 | 1.89 | 1.17 |
| 57 | 3.30 | Br 80% | 0.60 | 1.19 | 1.30 | 1.03 |
| 58 | 3.34 | Br 72% | 0.91 | 0.89 | 0.50 | 0.77 |
| 59 | 3.35 | Br 81% | 0.68 | 1.37 | 1.04 | 1.03 |
| 60 | 3.43 | Br 65% | 0.76 | 0.97 | 0.84 | 0.86 |
| 61 | 3.45 | Br 86% | 0.73 | 1.25 | 0.80 | 0.93 |
| 62 | 3.49 | Br 77% | 0.79 | 0.97 | 0.75 | 0.84 |
| 63 | 3.50 | Br 72% | 0.97 | 1.20 | 0.90 | 1.02 |
| 64 | 3.52 | Br 88% | 0.74 | 1.60 | 1.03 | 1.12 |
| 65 | 3.54 | Br 91% | 0.38 | 0.76 | 1.38 | 0.84 |
| 66 | 3.60 | Br 79% | 0.88 | 0.93 | 1.18 | 1.00 |
| 67 | 3.65 | Br 83% | 0.68 | 0.78 | 0.31 | 0.59 |
| 68 | 3.69 | Br 72% | 0.93 | 1.58 | 0.72 | 1.08 |
| 69 | 3.70 | Br 70% | 1.05 | 1.36 | 0.84 | 1.08 |
| 70 | 3.76 | Br 50% | 1.20 | 1.16 | 1.34 | 1.23 |
| 71 | 3.78 | Br 65% | 0.88 | 1.30 | 0.98 | 1.05 |
| 72 | 3.80 | Br 79% | 0.63 | 1.65 | 0.80 | 1.03 |
| 73 | 3.87 | Br 86% | 0.36 | 1.10 | 0.95 | 0.80 |
| 74 | 3.89 | Br 87% | 0.45 | 1.27 | 0.98 | 0.90 |
| 75 | 3.91 | Br 66% | 0.77 | 1.40 | 1.03 | 1.07 |
| 76 | 3.94 | Br 81% | 0.53 | 1.05 | 1.37 | 0.98 |
| 77 | 3.96 | Br 78% | 0.62 | 0.77 | 1.11 | 0.84 |
| 78 | 4.01 | Br 70% | 0.56 | 1.29 | 1.14 | 1.00 |
| 79 | 4.06 | Br 71% | 0.68 | 1.18 | 0.93 | 0.93 |
| 80 | 4.11 | Br 77% | 0.70 | 1.09 | 1.31 | 1.04 |
| 81 | 4.13 | Br 86% | 0.41 | 1.27 | 1.47 | 1.05 |
| 82 | 4.19 | Br 70% | 0.92 | 1.01 | 0.89 | 0.94 |
| 83 | 4.24 | Br 87% | 0.82 | 1.30 | 1.29 | 1.13 |
| 84 | 4.24 | Br 69% | 0.82 | 1.30 | 1.29 | 1.13 |
| 85 | 4.31 | Br 73% | 0.82 | 1.40 | 1.09 | 1.11 |
| 86 | 4.31 | Br 71% | 0.82 | 1.40 | 1.09 | 1.11 |
| 87 | 4.42 | Br 82% | 0.88 | 1.18 | 1.14 | 1.07 |
| 88 | 4.43 | Br 70% | 0.61 | 1.10 | 1.09 | 0.93 |
| 89 | 4.46 | Br 72% | 1.02 | 1.03 | 1.09 | 1.05 |
| 90 | 4.56 | Br 59% | 0.29 | 1.91 | 1.14 | 1.11 |
| 91 | 4.58 | Br 78% | 1.01 | 1.25 | 1.12 | 1.12 |
| 92 | 4.64 | Br 83% | 0.55 | 0.71 | 1.56 | 0.94 |
| 93 | 4.69 | Br 89% | 0.43 | 0.65 | 1.65 | 0.91 |
| 94 | 4.81 | Br 67% | 1.47 | 0.74 | 0.70 | 0.97 |
| 95 | 4.83 | Au 87% | 2.55 | −0.06 | 0.45 | 0.98 |
| 96 | 4.91 | Br 67% | 0.62 | 1.11 | 1.19 | 0.97 |
| 97 | 4.92 | Br 71% | 0.77 | 1.06 | 1.25 | 1.03 |
| 98 | 4.99 | Br 58% | 1.28 | 0.64 | 1.07 | 0.99 |
| 99 | 5.13 | Br 48% | 1.19 | 0.35 | 1.33 | 0.96 |
| 100 | 5.14 | Br 75% | 0.44 | 0.73 | 1.80 | 0.99 |
| 101 | 5.16 | Br 60% | 0.36 | 1.64 | 0.17 | 0.72 |
| 102 | 5.29 | Br 69% | 0.83 | 1.20 | 0.82 | 0.95 |
| 103 | 5.29 | Br 53% | 0.83 | 1.20 | 0.82 | 0.95 |
| 104 | 5.35 | Sm 50% | 0.59 | 1.17 | 0.34 | 0.70 |
| 105 | 5.38 | Br 52% | 0.26 | 1.54 | 0.13 | 0.64 |
| 106 | 5.41 | Sm 56% | 0.62 | 1.46 | 0.25 | 0.78 |
| 107 | 5.42 | Sm 52% | 0.60 | 1.43 | 0.39 | 0.80 |
| 108 | 6.25 | Au 70% | 0.85 | 0.73 | 1.20 | 0.92 |

Over the whole mesh, with the branches numbered by frequency at each wave vector:

| Branch | Range (THz) | Mean γ | Its standard deviation | Heat capacity at 300 K (k) | Mostly |
| --- | --- | --- | --- | --- | --- |
| 1 | 0.12 to 0.82 | 1.55 | 0.52 | 0.999 | Au 39% |
| 2 | 0.17 to 0.92 | 1.83 | 0.46 | 0.999 | Br 40% |
| 3 | 0.22 to 0.96 | 2.12 | 0.74 | 0.999 | Br 43% |
| 4 | 0.58 to 1.01 | 1.53 | 0.47 | 0.998 | Au 37% |
| 5 | 0.67 to 1.07 | 1.61 | 0.50 | 0.998 | Au 38% |
| 6 | 0.84 to 1.14 | 1.59 | 0.41 | 0.998 | Au 45% |
| 7 | 0.93 to 1.20 | 1.31 | 0.35 | 0.997 | Au 44% |
| 8 | 1.07 to 1.29 | 1.41 | 0.49 | 0.997 | Au 40% |
| 9 | 1.18 to 1.35 | 1.33 | 0.42 | 0.997 | Br 37% |
| 10 | 1.22 to 1.39 | 1.18 | 0.32 | 0.996 | Au 40% |
| 11 | 1.28 to 1.43 | 1.10 | 0.25 | 0.996 | Au 38% |
| 12 | 1.31 to 1.47 | 0.96 | 0.24 | 0.996 | Au 36% |
| 13 | 1.37 to 1.50 | 1.00 | 0.28 | 0.996 | Au 36% |
| 14 | 1.42 to 1.55 | 1.08 | 0.38 | 0.995 | Au 35% |
| 15 | 1.44 to 1.60 | 1.07 | 0.35 | 0.995 | Br 38% |
| 16 | 1.49 to 1.64 | 1.02 | 0.31 | 0.995 | Br 38% |
| 17 | 1.53 to 1.69 | 1.08 | 0.28 | 0.994 | Br 38% |
| 18 | 1.56 to 1.73 | 1.12 | 0.26 | 0.994 | Br 38% |
| 19 | 1.64 to 1.80 | 1.07 | 0.22 | 0.994 | Br 39% |
| 20 | 1.72 to 1.84 | 1.06 | 0.26 | 0.993 | Br 41% |
| 21 | 1.77 to 1.87 | 1.02 | 0.22 | 0.993 | Br 38% |
| 22 | 1.82 to 1.92 | 1.01 | 0.21 | 0.993 | Br 37% |
| 23 | 1.84 to 1.96 | 1.05 | 0.22 | 0.992 | Br 44% |
| 24 | 1.87 to 2.00 | 1.07 | 0.22 | 0.992 | Br 44% |
| 25 | 1.95 to 2.09 | 1.18 | 0.19 | 0.992 | Br 42% |
| 26 | 1.97 to 2.12 | 1.17 | 0.14 | 0.991 | Br 44% |
| 27 | 2.05 to 2.20 | 1.17 | 0.19 | 0.991 | Br 45% |
| 28 | 2.10 to 2.23 | 1.25 | 0.21 | 0.990 | Br 46% |
| 29 | 2.13 to 2.26 | 1.20 | 0.18 | 0.990 | Br 50% |
| 30 | 2.18 to 2.30 | 1.19 | 0.16 | 0.989 | Br 56% |
| 31 | 2.21 to 2.34 | 1.12 | 0.20 | 0.989 | Br 62% |
| 32 | 2.28 to 2.38 | 1.07 | 0.19 | 0.989 | Br 65% |
| 33 | 2.32 to 2.41 | 1.08 | 0.19 | 0.988 | Br 67% |
| 34 | 2.35 to 2.44 | 1.14 | 0.17 | 0.988 | Br 67% |
| 35 | 2.38 to 2.49 | 1.21 | 0.17 | 0.988 | Br 69% |
| 36 | 2.41 to 2.52 | 1.23 | 0.20 | 0.987 | Br 66% |
| 37 | 2.43 to 2.53 | 1.26 | 0.16 | 0.987 | Br 67% |
| 38 | 2.46 to 2.55 | 1.29 | 0.19 | 0.987 | Br 66% |
| 39 | 2.50 to 2.59 | 1.29 | 0.14 | 0.986 | Br 66% |
| 40 | 2.53 to 2.66 | 1.24 | 0.12 | 0.986 | Br 64% |
| 41 | 2.56 to 2.69 | 1.23 | 0.13 | 0.985 | Br 68% |
| 42 | 2.57 to 2.72 | 1.23 | 0.15 | 0.985 | Br 68% |
| 43 | 2.60 to 2.73 | 1.17 | 0.15 | 0.985 | Br 67% |
| 44 | 2.64 to 2.80 | 1.20 | 0.15 | 0.984 | Br 64% |
| 45 | 2.69 to 2.84 | 1.11 | 0.12 | 0.984 | Br 67% |
| 46 | 2.75 to 2.90 | 1.06 | 0.09 | 0.983 | Br 68% |
| 47 | 2.78 to 2.93 | 0.99 | 0.10 | 0.983 | Br 68% |
| 48 | 2.81 to 2.96 | 1.06 | 0.14 | 0.982 | Br 70% |
| 49 | 2.83 to 3.00 | 1.05 | 0.12 | 0.982 | Br 69% |
| 50 | 2.90 to 3.05 | 1.09 | 0.12 | 0.981 | Br 69% |
| 51 | 2.95 to 3.12 | 1.14 | 0.14 | 0.981 | Br 69% |
| 52 | 3.03 to 3.15 | 1.00 | 0.19 | 0.980 | Br 69% |
| 53 | 3.10 to 3.18 | 0.95 | 0.17 | 0.979 | Br 74% |
| 54 | 3.13 to 3.25 | 1.05 | 0.19 | 0.979 | Br 73% |
| 55 | 3.17 to 3.28 | 0.94 | 0.20 | 0.978 | Br 79% |
| 56 | 3.24 to 3.33 | 1.01 | 0.17 | 0.977 | Br 81% |
| 57 | 3.28 to 3.39 | 0.90 | 0.13 | 0.977 | Br 82% |
| 58 | 3.32 to 3.41 | 0.98 | 0.11 | 0.976 | Br 82% |
| 59 | 3.33 to 3.43 | 0.93 | 0.12 | 0.976 | Br 80% |
| 60 | 3.38 to 3.46 | 0.92 | 0.12 | 0.975 | Br 78% |
| 61 | 3.42 to 3.49 | 1.00 | 0.14 | 0.975 | Br 78% |
| 62 | 3.44 to 3.52 | 0.96 | 0.11 | 0.974 | Br 80% |
| 63 | 3.47 to 3.56 | 0.98 | 0.11 | 0.974 | Br 81% |
| 64 | 3.52 to 3.60 | 0.97 | 0.08 | 0.973 | Br 80% |
| 65 | 3.55 to 3.63 | 0.98 | 0.08 | 0.973 | Br 79% |
| 66 | 3.59 to 3.66 | 0.95 | 0.09 | 0.972 | Br 78% |
| 67 | 3.63 to 3.69 | 0.96 | 0.10 | 0.972 | Br 78% |
| 68 | 3.67 to 3.74 | 0.95 | 0.09 | 0.971 | Br 75% |
| 69 | 3.71 to 3.78 | 1.01 | 0.08 | 0.971 | Br 73% |
| 70 | 3.73 to 3.81 | 0.96 | 0.10 | 0.970 | Br 77% |
| 71 | 3.75 to 3.84 | 0.95 | 0.08 | 0.970 | Br 81% |
| 72 | 3.79 to 3.87 | 0.96 | 0.08 | 0.969 | Br 83% |
| 73 | 3.84 to 3.89 | 0.93 | 0.10 | 0.969 | Br 83% |
| 74 | 3.86 to 3.93 | 0.99 | 0.09 | 0.968 | Br 83% |
| 75 | 3.88 to 3.96 | 1.05 | 0.08 | 0.968 | Br 77% |
| 76 | 3.93 to 3.99 | 1.02 | 0.10 | 0.967 | Br 78% |
| 77 | 3.95 to 4.02 | 1.03 | 0.07 | 0.967 | Br 79% |
| 78 | 3.99 to 4.06 | 1.03 | 0.11 | 0.966 | Br 78% |
| 79 | 4.03 to 4.09 | 0.98 | 0.08 | 0.966 | Br 74% |
| 80 | 4.07 to 4.13 | 0.97 | 0.08 | 0.965 | Br 77% |
| 81 | 4.10 to 4.17 | 1.05 | 0.05 | 0.964 | Br 80% |
| 82 | 4.15 to 4.22 | 1.06 | 0.06 | 0.963 | Br 74% |
| 83 | 4.18 to 4.29 | 1.05 | 0.08 | 0.963 | Br 73% |
| 84 | 4.21 to 4.37 | 1.05 | 0.06 | 0.962 | Br 68% |
| 85 | 4.24 to 4.44 | 1.05 | 0.08 | 0.961 | Br 66% |
| 86 | 4.29 to 4.48 | 0.99 | 0.06 | 0.960 | Br 66% |
| 87 | 4.33 to 4.51 | 0.98 | 0.06 | 0.959 | Br 68% |
| 88 | 4.40 to 4.59 | 0.98 | 0.06 | 0.958 | Br 68% |
| 89 | 4.45 to 4.65 | 1.00 | 0.06 | 0.957 | Br 72% |
| 90 | 4.50 to 4.66 | 1.00 | 0.07 | 0.956 | Br 71% |
| 91 | 4.55 to 4.71 | 0.99 | 0.07 | 0.955 | Br 68% |
| 92 | 4.58 to 4.73 | 1.00 | 0.06 | 0.955 | Br 72% |
| 93 | 4.64 to 4.77 | 1.00 | 0.06 | 0.954 | Br 73% |
| 94 | 4.68 to 4.81 | 1.00 | 0.06 | 0.953 | Br 65% |
| 95 | 4.76 to 4.86 | 1.03 | 0.06 | 0.952 | Br 50% |
| 96 | 4.80 to 4.90 | 1.04 | 0.06 | 0.951 | Br 61% |
| 97 | 4.88 to 4.99 | 0.98 | 0.04 | 0.950 | Br 61% |
| 98 | 4.96 to 5.03 | 0.92 | 0.07 | 0.949 | Br 71% |
| 99 | 4.99 to 5.11 | 0.86 | 0.06 | 0.948 | Br 62% |
| 100 | 5.01 to 5.16 | 0.84 | 0.06 | 0.947 | Br 60% |
| 101 | 5.03 to 5.19 | 0.86 | 0.07 | 0.946 | Br 60% |
| 102 | 5.07 to 5.28 | 0.87 | 0.08 | 0.945 | Br 55% |
| 103 | 5.13 to 5.32 | 0.86 | 0.09 | 0.944 | Br 52% |
| 104 | 5.19 to 5.37 | 0.81 | 0.08 | 0.943 | Br 52% |
| 105 | 5.21 to 5.42 | 0.80 | 0.06 | 0.942 | Br 52% |
| 106 | 5.23 to 5.59 | 0.79 | 0.06 | 0.940 | Br 52% |
| 107 | 5.41 to 5.73 | 0.81 | 0.08 | 0.937 | Br 52% |
| 108 | 6.25 to 6.26 | 0.93 | 0.00 | 0.921 | Au 70% |

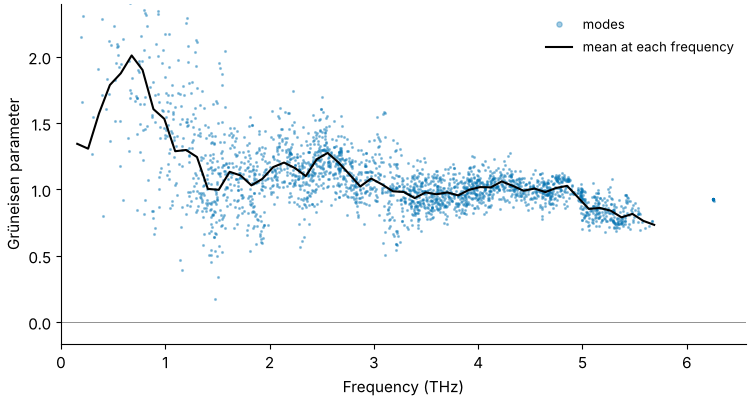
The volume Grüneisen parameters of 2,500 modes of S4 picked at random from the mesh, of which 16 lie outside the plot. A positive one softens as the crystal swells. Modes with a negative one hold 0.0% of the heat capacity at 300 K.

#### Expansion to first order

Warming at a fixed cell builds up a thermal pressure, positive in compression, whose slope with temperature is Σ c·γᵢ/V over the modes, where c is a mode's heat capacity. Letting the cell yield turns that into α = S·Σ c·γ/V. At 300 K, Cv = 2.9267 k per atom and V = 29.161 Å³ per atom, so Cv/V = 1.3857 MPa/K.

| Direction | γ, weighted by heat capacity | Thermal pressure's slope (MPa/K) | α (10⁻⁶/K) |
| --- | --- | --- | --- |
| xx | 0.748 | 1.037 | 10.43 |
| yy | 1.111 | 1.539 | 15.24 |
| zz | 1.384 | 1.917 | 30.69 |
| yz | 0.127 | 0.175 | 10.50 |
| xz | 0.335 | 0.464 | −4.37 |
| xy | 0.055 | 0.076 | −8.01 |

The first three add up to a volume coefficient of 56.4×10⁻⁶/K, and the shears are engineering strains. The tensor's principal values are 8.1, 15.4, 32.8×10⁻⁶/K. Zero-point motion alone swells the static cell by 0.40% in volume. The heat capacity at constant pressure adds T·V·α·C·α, which is 0.0585 k per atom at 300 K.

| T (K) | γ = αBV/Cv | α along a (10⁻⁶/K) | along b | along c | α volume | Volume over the static one (%) | Cp (J/(K mol of atoms)) |
| --- | --- | --- | --- | --- | --- | --- | --- |
| 30 | 0.983 | 1.54 | 3.29 | 13.55 | 18.26 | 0.422 | 6.582 |
| 40 | 0.923 | 2.93 | 5.28 | 17.51 | 25.83 | 0.444 | 9.915 |
| 50 | 0.891 | 4.27 | 7.18 | 20.44 | 32.18 | 0.473 | 12.806 |
| 75 | 0.854 | 6.76 | 10.61 | 24.68 | 42.64 | 0.568 | 17.741 |
| 100 | 0.839 | 8.20 | 12.52 | 26.65 | 48.12 | 0.682 | 20.418 |
| 125 | 0.832 | 9.02 | 13.59 | 27.67 | 51.16 | 0.807 | 21.941 |
| 150 | 0.827 | 9.53 | 14.24 | 28.25 | 52.97 | 0.937 | 22.875 |
| 200 | 0.823 | 10.08 | 14.94 | 28.86 | 54.90 | 1.207 | 23.918 |
| 250 | 0.821 | 10.35 | 15.28 | 29.15 | 55.84 | 1.485 | 24.472 |
| 300 | 0.820 | 10.50 | 15.48 | 29.31 | 56.37 | 1.765 | 24.820 |
| 350 | 0.819 | 10.60 | 15.59 | 29.40 | 56.69 | 2.048 | 25.067 |
| 400 | 0.819 | 10.66 | 15.67 | 29.47 | 56.90 | 2.332 | 25.258 |
| 450 | 0.818 | 10.70 | 15.72 | 29.51 | 57.04 | 2.617 | 25.416 |
| 500 | 0.818 | 10.73 | 15.76 | 29.54 | 57.15 | 2.902 | 25.554 |
| 600 | 0.818 | 10.77 | 15.81 | 29.58 | 57.28 | 3.474 | 25.793 |
| 700 | 0.818 | 10.80 | 15.84 | 29.61 | 57.37 | 4.048 | 26.005 |
| 800 | 0.818 | 10.81 | 15.86 | 29.62 | 57.42 | 4.622 | 26.202 |
| 900 | 0.818 | 10.82 | 15.87 | 29.63 | 57.46 | 5.196 | 26.390 |

Under 30 K the mesh is too coarse for the few modes that count. By 1000 K the strain from warming has passed 1.7% in the mean or 3% in one direction, and a theory of first order gives no value.

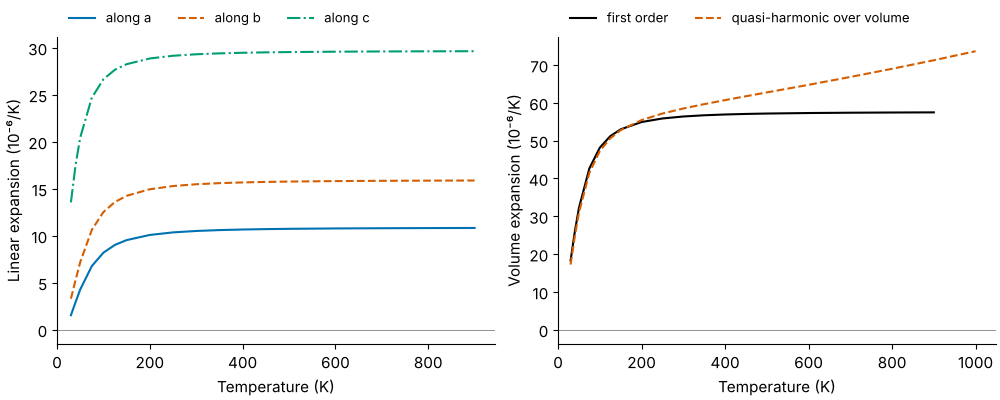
The coefficients of thermal expansion of S4, along the conventional cell's axes to first order (left) and of its volume (right). The first-order curves end before the strain from warming passes 1.7% in the mean or 3% in one direction. The quasi-harmonic curve ends where its least free energy leaves the volumes in the fit, or at 1,000 K.

#### The quasi-harmonic approximation over volume

At each of these volumes the cell's shape and the atoms were relaxed in the static potential, and the phonons were calculated again. Energies are in meV per atom, the static one being measured from the static minimum.

| Change (%) | Volume (Å³/atom) | Static energy | Static pressure (GPa) | Lowest mode (THz) | Mean (THz) | Phonons' free energy at 0 K | 300 K | 600 K | 900 K | In the fit |
| --- | --- | --- | --- | --- | --- | --- | --- | --- | --- | --- |
| −3.5 | 28.140 | 2.45 | 0.797 | 0.12 | 3.242 | 20.11 | −58.70 | −226.43 | −434.42 | yes |
| −2.0 | 28.578 | 0.77 | 0.435 | 0.12 | 3.205 | 19.89 | −59.58 | −228.16 | −437.00 | yes |
| −1.0 | 28.869 | 0.19 | 0.210 | 0.13 | 3.182 | 19.74 | −60.17 | −229.32 | −438.73 | yes |
| 0.0 | 29.161 | 0.00 | 0.000 | 0.12 | 3.158 | 19.59 | −60.81 | −230.58 | −440.61 | yes |
| 1.0 | 29.453 | 0.18 | −0.193 | 0.12 | 3.135 | 19.45 | −61.46 | −231.86 | −442.53 | yes |
| 2.0 | 29.744 | 0.70 | −0.372 | 0.12 | 3.111 | 19.30 | −62.15 | −233.23 | −444.57 | yes |
| 3.5 | 30.182 | 2.04 | −0.608 | 0.12 | 3.080 | 19.11 | −63.07 | −235.04 | −447.29 | yes |
| 5.0 | 30.619 | 4.00 | −0.819 | 0.12 | 3.053 | 18.94 | −63.79 | −236.46 | −449.40 | yes |
| 7.0 | 31.202 | 7.41 | −1.043 | 0.11 | 3.018 | 18.72 | −64.93 | −238.71 | −452.77 | yes |
| 9.5 | 31.931 | 12.64 | −1.247 | 0.10 | 2.979 | 18.48 | −66.27 | −241.36 | −456.74 | yes |

The static energy is fitted by a third-order Birch–Murnaghan curve, which gives the calculated pressures within 0.03 GPa, and the phonons' free energy by a parabola, which misses it at 300 K by at most 0.102 meV per atom. Their sum F is least at the equilibrium volume. There B = V·∂²F/∂V², α = (∂s/∂V)/B with s the entropy, and Cp = Cv + T·V·B·α².

| T (K) | Volume (Å³/atom) | B (GPa) | α volume (10⁻⁶/K) | The same to first order | Cp (J/(K mol of atoms)) |
| --- | --- | --- | --- | --- | --- |
| 0 | 29.2681 | 19.9 | 0.0 | 0.0 | 0.000 |
| 50 | 29.2880 | 19.7 | 30.9 | 32.2 | 12.844 |
| 75 | 29.3155 | 19.6 | 41.5 | 42.6 | 17.759 |
| 100 | 29.3477 | 19.4 | 47.2 | 48.1 | 20.412 |
| 125 | 29.3837 | 19.3 | 50.6 | 51.2 | 21.914 |
| 150 | 29.4216 | 19.1 | 52.8 | 53.0 | 22.828 |
| 200 | 29.5012 | 18.8 | 55.4 | 54.9 | 23.835 |
| 250 | 29.5846 | 18.4 | 57.1 | 55.8 | 24.359 |
| 300 | 29.6709 | 18.1 | 58.5 | 56.4 | 24.680 |
| 350 | 29.7581 | 17.7 | 59.6 | 56.7 | 24.901 |
| 400 | 29.8481 | 17.4 | 60.7 | 56.9 | 25.069 |
| 450 | 29.9391 | 17.1 | 61.7 | 57.0 | 25.206 |
| 500 | 30.0329 | 16.7 | 62.7 | 57.1 | 25.324 |
| 600 | 30.2243 | 16.1 | 64.7 | 57.3 | 25.530 |
| 700 | 30.4243 | 15.4 | 66.8 | 57.4 | 25.717 |
| 800 | 30.6319 | 14.7 | 69.0 | 57.4 | 25.895 |
| 900 | 30.8470 | 14.1 | 71.2 | 57.5 | 26.073 |
| 1000 | 31.0716 | 13.4 | 73.6 | none | 26.254 |

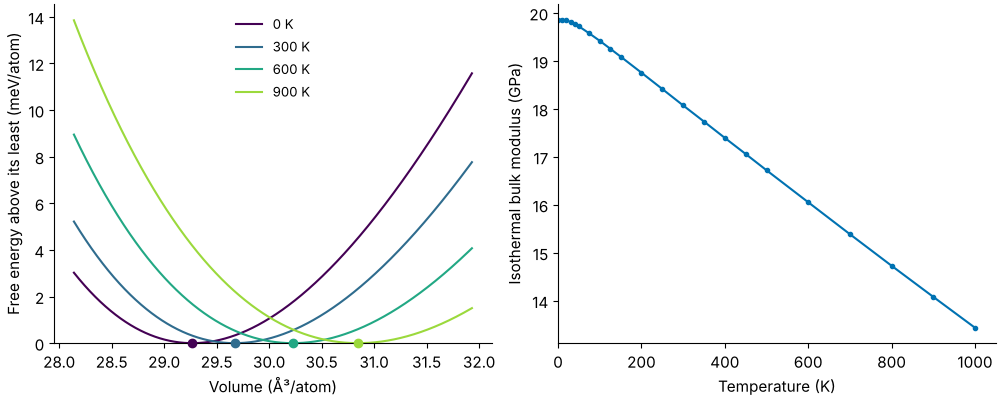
The fitted quasi-harmonic free energy of S4 against volume, each curve measured from its own lowest value, with a dot on each minimum that lies inside the range (left). The bulk modulus is the curvature at the minimum (right).

#### Error bars

The first-order calculation was repeated with a supercell of 684 atoms, a mesh of 8×8×4 and strains of ±1.0%. Its lowest mode is 0.15 THz. At 300 K the two runs give the following.

| Run | α along a (10⁻⁶/K) | along b | along c | α volume | γ = αBV/Cv | Static B (GPa) | Cp (J/(K mol of atoms)) | Entropy (J/(K mol of atoms)) |
| --- | --- | --- | --- | --- | --- | --- | --- | --- |
| Main | 10.50 | 15.48 | 29.31 | 56.37 | 0.82 | 20.15 | 24.82 | 45.12 |
| Repeated | 9.64 | 14.98 | 30.52 | 55.88 | 0.81 | 20.10 | 24.81 | 45.12 |

The fit over volume was repeated without an outer volume.

| Fit | B (GPa) | α volume (10⁻⁶/K) |
| --- | --- | --- |
| All volumes | 18.07 | 58.48 |
| Without the smallest | 18.41 | 58.43 |
| Without the largest | 18.11 | 58.37 |

| Value | Source | Arithmetic | Change |
| --- | --- | --- | --- |
| Volume expansion, first order (10⁻⁶/K) | supercell, mesh and strain | 55.88 − 56.37 | −0.49 |
| Volume expansion, first order (10⁻⁶/K) | the two theories | 58.48 − 56.37 | 2.11 |
| Volume expansion, quasi-harmonic over volume (10⁻⁶/K) | the two theories | 56.37 − 58.48 | −2.11 |
| Volume expansion, quasi-harmonic over volume (10⁻⁶/K) | the fit's range | 58.37 − 58.48 | −0.11 |
| Grüneisen parameter, αBV/Cv | supercell, mesh and strain | 0.81 − 0.82 | −0.01 |
| Grüneisen parameter, αBV/Cv | the two theories | 2.11 × 0.0145, which is BV/Cv in 10⁶ K | 0.03 |
| Cp (J/(K mol of atoms)) | supercell, mesh and strain | 24.81 − 24.82 | −0.01 |
| Cp (J/(K mol of atoms)) | the expansion's bar | 2 × 2.17/56.37 × 0.49, which is Cp − Cv | 0.04 |
| Vibrational entropy (J/(K mol of atoms)) | supercell, mesh and strain | 45.12 − 45.12 | 0.00 |
| Static bulk modulus (GPa) | supercell, mesh and strain | 20.10 − 20.15 | −0.05 |
| Bulk modulus, quasi-harmonic over volume (GPa) | the fit's range | 18.41 − 18.07 | 0.34 |

A value's bar is the root of the sum of the squares of its changes, and at least one in the last place that is printed.

### The polymorph's values

| At 300 K | Value | Error bar | The bar covers |
| --- | --- | --- | --- |
| Volume expansion, first order (10⁻⁶/K) | 56.4 | ±2.2 | supercell, mesh and strain; the two theories |
| Volume expansion, quasi-harmonic over volume (10⁻⁶/K) | 58.5 | ±2.1 | the two theories; the fit's range |
| Grüneisen parameter, αBV/Cv | 0.82 | ±0.03 | supercell, mesh and strain; the two theories |
| Cp (J/(K mol of atoms)) | 24.82 | ±0.04 | supercell, mesh and strain; the expansion's bar |
| Vibrational entropy (J/(K mol of atoms)) | 45.12 | ±0.01 | supercell, mesh and strain |
| Static bulk modulus (GPa) | 20.2 | ±0.1 | supercell, mesh and strain |
| Bulk modulus, quasi-harmonic over volume (GPa) | 18.1 | ±0.3 | the fit's range |
| Cp (J/(g K)) | 0.216 | ±0.001 | supercell, mesh and strain; the expansion's bar |
| Debye temperature of the hot limit, from the mean square frequency (K) | 212 | not calculated | nothing |

The linear expansion of S4 at 300 K, to first order and in 10⁻⁶/K, is:

| Run | Along a | Along b | Along c | Least principal value | Middle | Greatest |
| --- | --- | --- | --- | --- | --- | --- |
| Main | 10.5 | 15.5 | 29.3 | 8.1 | 15.4 | 32.8 |
| Repeated with other settings | 9.6 | 15.0 | 30.5 | 5.8 | 16.3 | 33.7 |

As a test, six supercells were drawn from the harmonic phonons' own distribution of displacements, with zero-point motion. This is the rms force that the harmonic constants miss in them, as a share of the whole, at the first of 100, 300 and 600 K where it passes 40%. The test's supercell is smaller than the phonons', and has harmonic constants of its own. A large share need not shift an element's mean frequency much.

| T (K) | All atoms of S4 | Br | Sm | Au |
| --- | --- | --- | --- | --- |
| 600 | 38% | 36% | 39% | 42% |

No bar covers anharmonicity beyond the quasi-harmonic level or the functional's error. For these phonons DFT's structure of S4 was relaxed afresh in the learned potential, which changed it by −5.0% in volume and up to 0.27 Å in an atom's place. The phonons are those of the result, which can differ from the search's structure too. The potential has no spins, so magnetic order, its heat capacity and its coupling to the lattice are left out. For Au in S4 42% of the rms force isn't harmonic at 600 K, so that element's motion is rough from there. No separate long-range electric term is added to the phonons, so the splitting of longitudinal from transverse optical modes is missing at Γ and rough near it. Values above room temperature assume that the phase survives. The electrons' heat capacity is left out.

## Thermal conductivity of the lattice of polymorph S4

The phonons here are calculated in the learned interatomic potential that was used for the structure search.

Phonons carry heat in two ways. Each mode travels as a particle until it is scattered, which gives κ = Σ c·v·v·τ/V from its heat capacity c, group velocity v and lifetime τ. Where branches lie closer together than their widths, heat also passes between them like a wave. That second part, the coherence, comes from the terms of the Green–Kubo formula that join two different branches at one wave vector, each weighted by a Lorentzian of their difference in frequency with the sum of their widths. It is negligible in simple crystals, but its share grows with temperature, and it can dominate in large or soft cells. Both need the modes' widths, and so the cubic part of the energy.

### Polymorph S4

The structure (36 atoms in the primitive cell) is at rest in the potential, and its harmonic constants come from a supercell of 1440 atoms.

#### How anharmonic it is

Six supercells were drawn at each temperature from the harmonic phonons' own distribution of displacements, with zero-point motion and without modes under 0.3 THz. The measure is the rms of the force that the harmonic constants miss, over the rms of the whole force. The test's supercell is smaller than the phonons', and has harmonic constants of its own. Perturbation theory is taken here to be rough where that passes 0.4.

| T (K) | All atoms | Br | Sm | Au |
| --- | --- | --- | --- | --- |
| 100 | 0.172 | 0.165 | 0.168 | 0.190 |
| 300 | 0.286 | 0.273 | 0.307 | 0.282 |
| 600 | 0.383 | 0.360 | 0.388 | 0.423 |

#### Third-order force constants

Each atom of the primitive cell was moved by ±0.03 Å along each axis, together with each atom within 6.76 Å of it, in a supercell of 144 atoms. That took 59,256 supercells. From the force F on a third atom, Φ = −[F(+,+) − F(+,−) − F(−,+) + F(−,−)]/(4h²), where h is the step. The constants were kept for the 37,566 ordered sets of three atoms, the first in the primitive cell, that all lie within that range of one another. They should not depend on the order of the three, and averaging over the orders changed them by 3.09%. They should also sum to zero over any one atom, since moving the whole crystal costs nothing. The cut-off breaks that rule slightly, and restoring it changed them by 1.39%.

#### Widths

A mode decays into two others, or merges with one, at a rate given by the golden rule, and its width is that rate over 2π. The sum runs over a mesh of 147 wave vectors, of which 74 are distinct, with tetrahedra for the conservation of energy. Natural isotopes add a width that doesn't depend on temperature. Widths here are full widths in THz, and a lifetime is τ = 1/(2π × width). These are the optical modes at Γ. The rule fails for a mode that is wider than its frequency, and overstates the isotopes' width in a flat branch. No separate long-range electric term is added to the phonons, so the splitting of longitudinal from transverse optical modes is missing at Γ and rough near it.

| Mode | THz | Width at 100 K | 300 K | 600 K | From isotopes | Lifetime at 300 K (ps) |
| --- | --- | --- | --- | --- | --- | --- |
| 4 | 0.71 | 0.0034 | 0.0115 | 0.0232 | 0.0000 | 13.9 |
| 5 | 0.72 | 0.0089 | 0.0289 | 0.0582 | 0.0000 | 5.51 |
| 6 | 0.89 | 0.0206 | 0.0663 | 0.1335 | 0.0000 | 2.40 |
| 7 | 0.93 | 0.0070 | 0.0242 | 0.0490 | 0.0000 | 6.58 |
| 8 | 1.17 | 0.0186 | 0.0607 | 0.1224 | 0.0000 | 2.62 |
| 9 | 1.22 | 0.0121 | 0.0413 | 0.0837 | 0.0001 | 3.84 |
| 10 | 1.27 | 0.0126 | 0.0436 | 0.0884 | 0.0001 | 3.65 |
| 11 | 1.37 | 0.0121 | 0.0404 | 0.0816 | 0.0002 | 3.93 |
| 12 | 1.40 | 0.0146 | 0.0487 | 0.0984 | 0.0002 | 3.26 |
| 13 | 1.46 | 0.0155 | 0.0506 | 0.1021 | 0.0002 | 3.13 |
| 14 | 1.51 | 0.0077 | 0.0267 | 0.0541 | 0.0006 | 5.83 |
| 15 | 1.52 | 0.0181 | 0.0597 | 0.1204 | 0.0002 | 2.66 |
| 16 | 1.56 | 0.0124 | 0.0417 | 0.0843 | 0.0004 | 3.79 |
| 17 | 1.56 | 0.0137 | 0.0451 | 0.0911 | 0.0002 | 3.51 |
| 18 | 1.59 | 0.0126 | 0.0431 | 0.0874 | 0.0001 | 3.68 |
| 19 | 1.63 | 0.0196 | 0.0656 | 0.1326 | 0.0001 | 2.42 |
| 20 | 1.73 | 0.0124 | 0.0427 | 0.0866 | 0.0005 | 3.68 |
| 21 | 1.83 | 0.0201 | 0.0653 | 0.1317 | 0.0001 | 2.43 |
| 22 | 1.85 | 0.0187 | 0.0615 | 0.1241 | 0.0003 | 2.57 |
| 23 | 1.88 | 0.0208 | 0.0677 | 0.1366 | 0.0003 | 2.34 |
| 24 | 1.96 | 0.0237 | 0.0773 | 0.1559 | 0.0006 | 2.04 |
| 25 | 1.98 | 0.0263 | 0.0838 | 0.1686 | 0.0007 | 1.88 |
| 26 | 2.03 | 0.0159 | 0.0524 | 0.1058 | 0.0004 | 3.01 |
| 27 | 2.11 | 0.0307 | 0.0998 | 0.2012 | 0.0001 | 1.59 |
| 28 | 2.11 | 0.0322 | 0.1040 | 0.2095 | 0.0002 | 1.53 |
| 29 | 2.17 | 0.0422 | 0.1380 | 0.2785 | 0.0008 | 1.15 |
| 30 | 2.18 | 0.0443 | 0.1479 | 0.2990 | 0.0003 | 1.07 |
| 31 | 2.25 | 0.0265 | 0.0854 | 0.1721 | 0.0004 | 1.85 |
| 32 | 2.28 | 0.0252 | 0.0824 | 0.1662 | 0.0009 | 1.91 |
| 33 | 2.40 | 0.0257 | 0.0860 | 0.1738 | 0.0006 | 1.84 |
| 34 | 2.42 | 0.0254 | 0.0858 | 0.1737 | 0.0009 | 1.83 |
| 35 | 2.44 | 0.0280 | 0.0909 | 0.1832 | 0.0019 | 1.71 |
| 36 | 2.46 | 0.0300 | 0.0962 | 0.1938 | 0.0014 | 1.63 |
| 37 | 2.47 | 0.0257 | 0.0835 | 0.1684 | 0.0022 | 1.86 |
| 38 | 2.50 | 0.0304 | 0.0979 | 0.1972 | 0.0013 | 1.60 |
| 39 | 2.58 | 0.0295 | 0.0949 | 0.1911 | 0.0014 | 1.65 |
| 40 | 2.63 | 0.0269 | 0.0861 | 0.1733 | 0.0008 | 1.83 |
| 41 | 2.66 | 0.0247 | 0.0818 | 0.1653 | 0.0018 | 1.90 |
| 42 | 2.69 | 0.0312 | 0.0984 | 0.1978 | 0.0013 | 1.60 |
| 43 | 2.70 | 0.0291 | 0.0935 | 0.1883 | 0.0013 | 1.68 |
| 44 | 2.81 | 0.0358 | 0.1132 | 0.2277 | 0.0005 | 1.40 |
| 45 | 2.85 | 0.0237 | 0.0751 | 0.1512 | 0.0010 | 2.09 |
| 46 | 2.86 | 0.0273 | 0.0866 | 0.1743 | 0.0013 | 1.81 |
| 47 | 2.88 | 0.0285 | 0.0897 | 0.1804 | 0.0006 | 1.76 |
| 48 | 2.93 | 0.0247 | 0.0805 | 0.1624 | 0.0016 | 1.94 |
| 49 | 2.99 | 0.0286 | 0.0895 | 0.1799 | 0.0009 | 1.76 |
| 50 | 2.99 | 0.0267 | 0.0842 | 0.1693 | 0.0010 | 1.87 |
| 51 | 3.01 | 0.0335 | 0.1065 | 0.2144 | 0.0013 | 1.48 |
| 52 | 3.14 | 0.0430 | 0.1331 | 0.2672 | 0.0018 | 1.18 |
| 53 | 3.16 | 0.0262 | 0.0817 | 0.1642 | 0.0028 | 1.88 |
| 54 | 3.20 | 0.0195 | 0.0627 | 0.1263 | 0.0024 | 2.44 |
| 55 | 3.23 | 0.0286 | 0.0900 | 0.1810 | 0.0015 | 1.74 |
| 56 | 3.26 | 0.0317 | 0.0983 | 0.1973 | 0.0018 | 1.59 |
| 57 | 3.30 | 0.0303 | 0.0930 | 0.1864 | 0.0014 | 1.69 |
| 58 | 3.34 | 0.0357 | 0.1100 | 0.2207 | 0.0013 | 1.43 |
| 59 | 3.35 | 0.0254 | 0.0777 | 0.1558 | 0.0010 | 2.02 |
| 60 | 3.43 | 0.0335 | 0.1007 | 0.2014 | 0.0018 | 1.55 |
| 61 | 3.45 | 0.0245 | 0.0745 | 0.1493 | 0.0014 | 2.10 |
| 62 | 3.49 | 0.0215 | 0.0651 | 0.1303 | 0.0009 | 2.41 |
| 63 | 3.50 | 0.0344 | 0.1037 | 0.2077 | 0.0013 | 1.52 |
| 64 | 3.52 | 0.0255 | 0.0775 | 0.1553 | 0.0012 | 2.02 |
| 65 | 3.54 | 0.0299 | 0.0891 | 0.1781 | 0.0009 | 1.77 |
| 66 | 3.60 | 0.0364 | 0.1081 | 0.2160 | 0.0016 | 1.45 |
| 67 | 3.65 | 0.0294 | 0.0883 | 0.1766 | 0.0018 | 1.77 |
| 68 | 3.69 | 0.0328 | 0.0976 | 0.1951 | 0.0016 | 1.60 |
| 69 | 3.70 | 0.0326 | 0.0975 | 0.1950 | 0.0015 | 1.61 |
| 70 | 3.76 | 0.0603 | 0.1766 | 0.3525 | 0.0011 | 0.896 |
| 71 | 3.78 | 0.0484 | 0.1419 | 0.2831 | 0.0018 | 1.11 |
| 72 | 3.80 | 0.0360 | 0.1069 | 0.2137 | 0.0019 | 1.46 |
| 73 | 3.87 | 0.0273 | 0.0809 | 0.1616 | 0.0054 | 1.85 |
| 74 | 3.89 | 0.0255 | 0.0761 | 0.1520 | 0.0035 | 2.00 |
| 75 | 3.91 | 0.0383 | 0.1120 | 0.2235 | 0.0015 | 1.40 |
| 76 | 3.94 | 0.0300 | 0.0890 | 0.1778 | 0.0020 | 1.75 |
| 77 | 3.96 | 0.0431 | 0.1253 | 0.2499 | 0.0021 | 1.25 |
| 78 | 4.01 | 0.0282 | 0.0837 | 0.1673 | 0.0028 | 1.84 |
| 79 | 4.06 | 0.0274 | 0.0812 | 0.1622 | 0.0038 | 1.87 |
| 80 | 4.11 | 0.0351 | 0.1040 | 0.2078 | 0.0014 | 1.51 |
| 81 | 4.13 | 0.0409 | 0.1183 | 0.2357 | 0.0052 | 1.29 |
| 82 | 4.19 | 0.0375 | 0.1087 | 0.2166 | 0.0035 | 1.42 |
| 83 | 4.24 | 0.0360 | 0.1030 | 0.2050 | 0.0015 | 1.52 |
| 84 | 4.24 | 0.0305 | 0.0890 | 0.1776 | 0.0019 | 1.75 |
| 85 | 4.31 | 0.0323 | 0.0932 | 0.1857 | 0.0018 | 1.67 |
| 86 | 4.31 | 0.0690 | 0.1958 | 0.3895 | 0.0025 | 0.803 |
| 87 | 4.42 | 0.0310 | 0.0889 | 0.1771 | 0.0025 | 1.74 |
| 88 | 4.43 | 0.0299 | 0.0853 | 0.1697 | 0.0040 | 1.78 |
| 89 | 4.46 | 0.0322 | 0.0918 | 0.1827 | 0.0015 | 1.71 |
| 90 | 4.56 | 0.0661 | 0.1853 | 0.3680 | 0.0024 | 0.848 |
| 91 | 4.58 | 0.0433 | 0.1219 | 0.2424 | 0.0026 | 1.28 |
| 92 | 4.64 | 0.0983 | 0.2733 | 0.5424 | 0.0072 | 0.567 |
| 93 | 4.69 | 0.0685 | 0.1903 | 0.3777 | 0.0060 | 0.811 |
| 94 | 4.81 | 0.0762 | 0.2118 | 0.4203 | 0.0016 | 0.746 |
| 95 | 4.83 | 0.0783 | 0.2185 | 0.4339 | 0.0005 | 0.727 |
| 96 | 4.91 | 0.0566 | 0.1571 | 0.3118 | 0.0020 | 1.00 |
| 97 | 4.92 | 0.0719 | 0.2033 | 0.4043 | 0.0030 | 0.771 |
| 98 | 4.99 | 0.0715 | 0.1973 | 0.3912 | 0.0085 | 0.773 |
| 99 | 5.13 | 0.0641 | 0.1763 | 0.3495 | 0.0029 | 0.888 |
| 100 | 5.14 | 0.0686 | 0.1898 | 0.3764 | 0.0044 | 0.820 |
| 101 | 5.16 | 0.0489 | 0.1339 | 0.2653 | 0.0048 | 1.15 |
| 102 | 5.29 | 0.0658 | 0.1883 | 0.3749 | 0.0039 | 0.828 |
| 103 | 5.29 | 0.0452 | 0.1240 | 0.2458 | 0.0049 | 1.23 |
| 104 | 5.35 | 0.0531 | 0.1454 | 0.2881 | 0.0046 | 1.06 |
| 105 | 5.38 | 0.0469 | 0.1274 | 0.2523 | 0.0042 | 1.21 |
| 106 | 5.41 | 0.0638 | 0.1729 | 0.3421 | 0.0051 | 0.894 |
| 107 | 5.42 | 0.0666 | 0.1811 | 0.3586 | 0.0040 | 0.860 |
| 108 | 6.25 | 0.0699 | 0.1886 | 0.3730 | 0.0146 | 0.783 |

Over the whole mesh at 300 K, with the branches numbered by frequency and the means weighted by heat capacity:

| Branch | Mean THz | Heat capacity (kJ/(m³ K)) | Mean speed (km/s) | Mean width (THz) | Particle conductivity (mW/(m K)) |
| --- | --- | --- | --- | --- | --- |
| 1 | 0.54 | 13.1 | 1.001 | 0.0126 | 103.9 |
| 2 | 0.64 | 13.0 | 0.990 | 0.0164 | 85.1 |
| 3 | 0.75 | 13.0 | 0.791 | 0.0197 | 56.4 |
| 4 | 0.85 | 13.1 | 0.825 | 0.0281 | 25.6 |
| 5 | 0.94 | 13.1 | 0.642 | 0.0356 | 13.1 |
| 6 | 1.01 | 13.1 | 0.500 | 0.0436 | 6.2 |
| 7 | 1.10 | 13.1 | 0.526 | 0.0440 | 6.5 |
| 8 | 1.18 | 13.1 | 0.493 | 0.0430 | 5.6 |
| 9 | 1.24 | 13.1 | 0.425 | 0.0444 | 3.8 |
| 10 | 1.30 | 13.1 | 0.423 | 0.0507 | 3.5 |
| 11 | 1.35 | 13.1 | 0.435 | 0.0444 | 5.3 |
| 12 | 1.40 | 13.1 | 0.425 | 0.0446 | 4.8 |
| 13 | 1.44 | 13.1 | 0.330 | 0.0489 | 2.1 |
| 14 | 1.48 | 13.1 | 0.364 | 0.0481 | 2.5 |
| 15 | 1.52 | 13.1 | 0.378 | 0.0455 | 2.7 |
| 16 | 1.58 | 13.1 | 0.406 | 0.0435 | 3.7 |
| 17 | 1.62 | 13.1 | 0.400 | 0.0458 | 2.9 |
| 18 | 1.67 | 13.1 | 0.379 | 0.0493 | 2.4 |
| 19 | 1.73 | 13.1 | 0.394 | 0.0544 | 2.4 |
| 20 | 1.78 | 13.1 | 0.366 | 0.0568 | 2.2 |
| 21 | 1.82 | 13.1 | 0.274 | 0.0624 | 1.2 |
| 22 | 1.86 | 13.1 | 0.266 | 0.0651 | 1.1 |
| 23 | 1.90 | 13.1 | 0.328 | 0.0661 | 1.8 |
| 24 | 1.94 | 13.0 | 0.307 | 0.0718 | 1.2 |
| 25 | 2.00 | 13.0 | 0.331 | 0.0798 | 1.2 |
| 26 | 2.06 | 13.0 | 0.293 | 0.0865 | 0.9 |
| 27 | 2.11 | 13.0 | 0.326 | 0.0955 | 1.1 |
| 28 | 2.16 | 13.0 | 0.380 | 0.0927 | 1.5 |
| 29 | 2.20 | 13.0 | 0.307 | 0.0984 | 0.9 |
| 30 | 2.24 | 13.0 | 0.290 | 0.1028 | 0.7 |
| 31 | 2.28 | 13.0 | 0.288 | 0.0958 | 0.8 |
| 32 | 2.32 | 13.0 | 0.217 | 0.0934 | 0.4 |
| 33 | 2.36 | 13.0 | 0.233 | 0.1006 | 0.5 |
| 34 | 2.39 | 13.0 | 0.246 | 0.0920 | 0.6 |
| 35 | 2.43 | 13.0 | 0.219 | 0.0830 | 0.5 |
| 36 | 2.45 | 13.0 | 0.264 | 0.0878 | 0.7 |
| 37 | 2.48 | 13.0 | 0.283 | 0.0822 | 0.9 |
| 38 | 2.51 | 13.0 | 0.267 | 0.0844 | 0.7 |
| 39 | 2.54 | 13.0 | 0.317 | 0.0862 | 1.1 |
| 40 | 2.59 | 13.0 | 0.304 | 0.0886 | 1.0 |
| 41 | 2.62 | 13.0 | 0.258 | 0.0912 | 0.6 |
| 42 | 2.64 | 13.0 | 0.230 | 0.0946 | 0.5 |
| 43 | 2.67 | 13.0 | 0.234 | 0.0953 | 0.5 |
| 44 | 2.71 | 12.9 | 0.288 | 0.0955 | 0.7 |
| 45 | 2.76 | 12.9 | 0.333 | 0.0897 | 1.1 |
| 46 | 2.81 | 12.9 | 0.282 | 0.0883 | 0.8 |
| 47 | 2.85 | 12.9 | 0.250 | 0.0827 | 0.6 |
| 48 | 2.89 | 12.9 | 0.296 | 0.0847 | 0.9 |
| 49 | 2.93 | 12.9 | 0.317 | 0.0882 | 0.9 |
| 50 | 2.99 | 12.9 | 0.274 | 0.0983 | 0.6 |
| 51 | 3.04 | 12.9 | 0.320 | 0.1004 | 0.8 |
| 52 | 3.10 | 12.9 | 0.249 | 0.1015 | 0.5 |
| 53 | 3.14 | 12.9 | 0.198 | 0.0934 | 0.4 |
| 54 | 3.19 | 12.9 | 0.236 | 0.1044 | 0.4 |
| 55 | 3.23 | 12.9 | 0.251 | 0.0956 | 0.5 |
| 56 | 3.28 | 12.9 | 0.199 | 0.0953 | 0.4 |
| 57 | 3.33 | 12.8 | 0.223 | 0.0902 | 0.5 |
| 58 | 3.36 | 12.8 | 0.193 | 0.0902 | 0.4 |
| 59 | 3.39 | 12.8 | 0.199 | 0.0912 | 0.4 |
| 60 | 3.42 | 12.8 | 0.165 | 0.0960 | 0.2 |
| 61 | 3.45 | 12.8 | 0.190 | 0.1031 | 0.3 |
| 62 | 3.49 | 12.8 | 0.230 | 0.0983 | 0.5 |
| 63 | 3.52 | 12.8 | 0.213 | 0.0984 | 0.4 |
| 64 | 3.56 | 12.8 | 0.214 | 0.0966 | 0.4 |
| 65 | 3.59 | 12.8 | 0.201 | 0.1010 | 0.3 |
| 66 | 3.62 | 12.8 | 0.191 | 0.1023 | 0.3 |
| 67 | 3.66 | 12.8 | 0.198 | 0.0985 | 0.3 |
| 68 | 3.70 | 12.8 | 0.215 | 0.1104 | 0.3 |
| 69 | 3.74 | 12.8 | 0.198 | 0.1196 | 0.3 |
| 70 | 3.77 | 12.8 | 0.173 | 0.1092 | 0.2 |
| 71 | 3.80 | 12.8 | 0.189 | 0.1000 | 0.3 |
| 72 | 3.84 | 12.7 | 0.197 | 0.0984 | 0.3 |
| 73 | 3.87 | 12.7 | 0.135 | 0.0937 | 0.2 |
| 74 | 3.89 | 12.7 | 0.167 | 0.0965 | 0.2 |
| 75 | 3.92 | 12.7 | 0.177 | 0.1106 | 0.2 |
| 76 | 3.96 | 12.7 | 0.184 | 0.1080 | 0.3 |
| 77 | 3.99 | 12.7 | 0.195 | 0.1145 | 0.3 |
| 78 | 4.02 | 12.7 | 0.221 | 0.1084 | 0.4 |
| 79 | 4.06 | 12.7 | 0.197 | 0.1105 | 0.3 |
| 80 | 4.10 | 12.7 | 0.210 | 0.1086 | 0.4 |
| 81 | 4.14 | 12.7 | 0.186 | 0.1177 | 0.2 |
| 82 | 4.18 | 12.7 | 0.219 | 0.1135 | 0.4 |
| 83 | 4.24 | 12.7 | 0.227 | 0.1216 | 0.4 |
| 84 | 4.29 | 12.6 | 0.232 | 0.1093 | 0.4 |
| 85 | 4.34 | 12.6 | 0.332 | 0.1221 | 0.8 |
| 86 | 4.39 | 12.6 | 0.299 | 0.1215 | 0.7 |
| 87 | 4.43 | 12.6 | 0.314 | 0.1152 | 0.7 |
| 88 | 4.47 | 12.6 | 0.304 | 0.1308 | 0.6 |
| 89 | 4.54 | 12.6 | 0.353 | 0.1656 | 0.7 |
| 90 | 4.59 | 12.6 | 0.270 | 0.1765 | 0.4 |
| 91 | 4.63 | 12.6 | 0.265 | 0.1723 | 0.4 |
| 92 | 4.67 | 12.6 | 0.240 | 0.1861 | 0.3 |
| 93 | 4.71 | 12.5 | 0.225 | 0.1803 | 0.3 |
| 94 | 4.76 | 12.5 | 0.264 | 0.1817 | 0.3 |
| 95 | 4.80 | 12.5 | 0.192 | 0.1749 | 0.2 |
| 96 | 4.85 | 12.5 | 0.240 | 0.1685 | 0.3 |
| 97 | 4.94 | 12.5 | 0.204 | 0.1888 | 0.2 |
| 98 | 4.99 | 12.5 | 0.156 | 0.1874 | 0.1 |
| 99 | 5.04 | 12.5 | 0.258 | 0.1672 | 0.3 |
| 100 | 5.09 | 12.4 | 0.276 | 0.1657 | 0.4 |
| 101 | 5.12 | 12.4 | 0.272 | 0.1763 | 0.4 |
| 102 | 5.17 | 12.4 | 0.315 | 0.1660 | 0.5 |
| 103 | 5.22 | 12.4 | 0.324 | 0.1693 | 0.5 |
| 104 | 5.27 | 12.4 | 0.358 | 0.1660 | 0.7 |
| 105 | 5.32 | 12.4 | 0.425 | 0.1638 | 0.9 |
| 106 | 5.41 | 12.4 | 0.540 | 0.1642 | 1.4 |
| 107 | 5.52 | 12.3 | 0.485 | 0.1795 | 1.1 |
| 108 | 6.25 | 12.1 | 0.016 | 0.2597 | 0.0 |

The heat capacity comes to 1.39 MJ/(m³ K), and the last column to 0.391 W/(m K). The mean mode moves at 0.31 km/s and has a width of 0.10 THz, against a mean spacing between branches of 6.26/108 = 0.058 THz. Weighted by the particle conductivity, the median speed is 1.14 km/s, the median lifetime 12 ps and the median mean free path 15 nm.

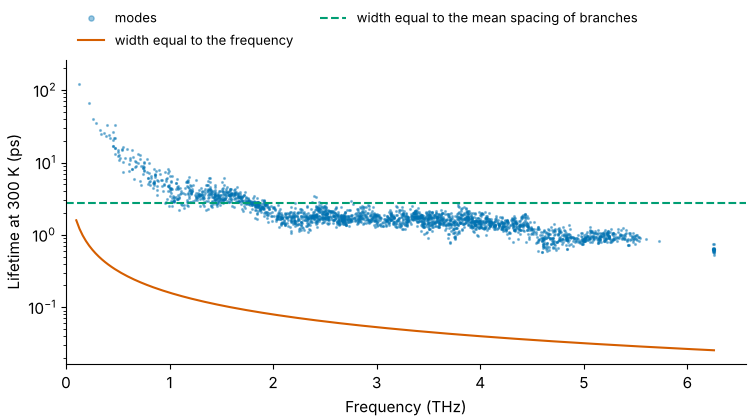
The lifetimes at 300 K of 2,500 modes of S4, picked at random from the mesh's distinct wave vectors. Modes below the dashed line overlap their neighbours, as do some above it where branches crowd. Below the solid line a mode would hardly oscillate, and none of those drawn lies there.

#### The conductivity

Conductivities are in W/(m K). x, y and z are the Cartesian axes in which the conventional cell's unit vectors are a = (1.000, −0.012, 0.006), b = (−0.026, 1.000, 0.003), c = (−0.196, −0.107, 0.975).

| T (K) | xx | yy | zz | yz | xz | xy | Mean as particles | Mean between branches | Mean in total | Width ÷ frequency, capped at 100%, mean by heat capacity |
| --- | --- | --- | --- | --- | --- | --- | --- | --- | --- | --- |
| 50 | 2.419 | 3.883 | 2.689 | 0.011 | 0.605 | −0.315 | 2.939 | 0.058 | 2.997 | 0.5% |
| 100 | 1.054 | 1.792 | 1.245 | 0.011 | 0.278 | −0.136 | 1.237 | 0.126 | 1.364 | 1.0% |
| 150 | 0.718 | 1.257 | 0.886 | 0.010 | 0.199 | −0.091 | 0.797 | 0.157 | 0.954 | 1.6% |
| 200 | 0.565 | 1.005 | 0.721 | 0.009 | 0.163 | −0.070 | 0.591 | 0.173 | 0.764 | 2.1% |
| 300 | 0.420 | 0.758 | 0.563 | 0.009 | 0.130 | −0.050 | 0.391 | 0.189 | 0.580 | 3.2% |
| 400 | 0.351 | 0.634 | 0.486 | 0.009 | 0.113 | −0.040 | 0.292 | 0.198 | 0.490 | 4.3% |
| 500 | 0.311 | 0.558 | 0.439 | 0.009 | 0.103 | −0.033 | 0.234 | 0.203 | 0.436 | 5.4% |
| 600 | 0.286 | 0.507 | 0.408 | 0.009 | 0.096 | −0.029 | 0.195 | 0.206 | 0.400 | 6.4% |
| 750 | 0.261 | 0.454 | 0.376 | 0.010 | 0.089 | −0.025 | 0.156 | 0.208 | 0.364 | 8.0% |
| 900 | 0.246 | 0.418 | 0.353 | 0.010 | 0.083 | −0.022 | 0.130 | 0.210 | 0.339 | 9.7% |

At 300 K the principal values are 0.338, 0.637 and 0.766, and the terms between branches give 33% of the mean. From 300 to 600 K the mean goes as T to the power −0.54, where particles with a classical heat capacity would give −1. The value at 50 K hangs on few modes, and is the least sure.

With the heat capacity C, the mean conductivity gives the diffusivity κ/C, which sets how fast a change of temperature spreads, and the effusivity √(κC), which sets how much heat a surface takes up.

| T (K) | κ (W/(m K)) | C (MJ/(m³ K)) | Diffusivity (mm²/s) | Effusivity (W √s/(m² K)) |
| --- | --- | --- | --- | --- |
| 100 | 1.36 | 1.16 | 1.18 | 1260 |
| 300 | 0.580 | 1.39 | 0.419 | 900 |
| 600 | 0.400 | 1.41 | 0.284 | 750 |

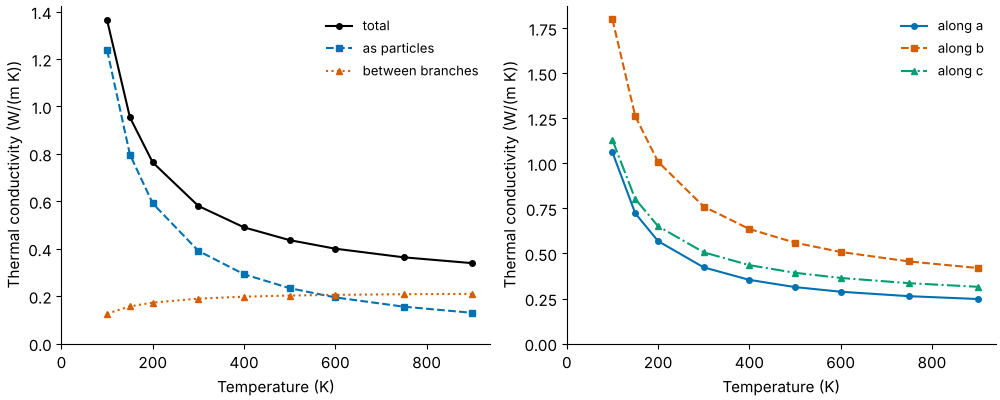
The lattice's thermal conductivity of S4, from the first run (on a mesh, with Lorentzian lines), as the mean over directions with its two parts (left), and in total along the conventional cell's axes (right).

#### Which phonons carry it

| Frequency (THz) | Particle conductivity at 300 K (mW/(m K)) |
| --- | --- |
| 0.00 to 0.31 | 51.6 |
| 0.31 to 0.63 | 158.5 |
| 0.63 to 0.94 | 68.2 |
| 0.94 to 1.25 | 26.6 |
| 1.25 to 1.57 | 23.6 |
| 1.57 to 1.88 | 14.9 |
| 1.88 to 2.19 | 7.4 |
| 2.19 to 2.50 | 6.3 |
| 2.50 to 2.82 | 6.3 |
| 2.82 to 3.13 | 4.7 |
| 3.13 to 3.44 | 3.2 |
| 3.44 to 3.76 | 3.0 |
| 3.76 to 4.07 | 2.7 |
| 4.07 to 4.38 | 2.8 |
| 4.38 to 4.70 | 3.4 |
| 4.70 to 5.01 | 1.4 |
| 5.01 to 5.32 | 3.2 |
| 5.32 to 5.64 | 2.8 |
| 5.64 to 5.95 | 0.2 |
| 5.95 to 6.26 | 0.0 |

| Mean free path up to (nm) | Share of the particle conductivity |
| --- | --- |
| 0.24 | 0.6% |
| 0.48 | 4.1% |
| 0.96 | 10.9% |
| 1.9 | 17.4% |
| 3.9 | 25.8% |
| 7.7 | 35.9% |
| 15 | 51.9% |
| 31 | 69.2% |
| 62 | 85.6% |
| 124 | 97.2% |

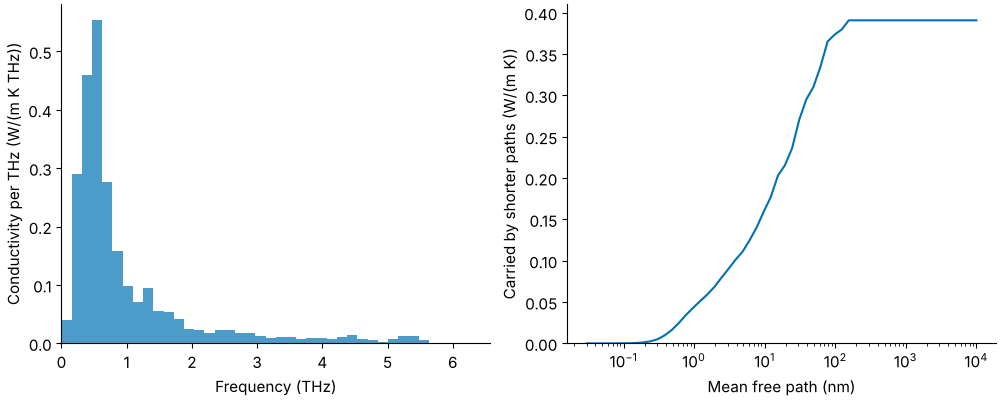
Which phonons of S4 carry the particle part of the conductivity at 300 K, by frequency (left) and accumulated over mean free path (right). Half of it comes from under 0.6 THz, and half from paths shorter than 15 nm.

Walls a distance L apart add a rate of about v/L to each mode. This is the mean conductivity with them, taking the terms between branches as unchanged, beside that of an isotopically pure crystal.

| T (K) | Large crystal | L = 10 nm | L = 30 nm | L = 100 nm | L = 1,000 nm | No isotopes |
| --- | --- | --- | --- | --- | --- | --- |
| 100 | 1.36 | 0.460 | 0.661 | 0.916 | 1.27 | 1.37 |
| 300 | 0.580 | 0.371 | 0.443 | 0.511 | 0.570 | 0.581 |
| 600 | 0.400 | 0.319 | 0.353 | 0.380 | 0.398 | 0.400 |

#### Convergence

At 300 K, as means over directions in W/(m K):

| Run | Wave vectors | Range of the constants (Å) | As particles | Between branches | Total |
| --- | --- | --- | --- | --- | --- |
| Main | 147 | 6.76 | 0.391 | 0.189 | 0.580 |
| Coarser mesh | 60 | 6.76 | 0.330 | 0.200 | 0.531 |
| Coarser mesh and shorter range | 60 | 5.54 | 0.343 | 0.200 | 0.542 |

The runs' differences give an error bar on the mean at 300 K. Where the finer mesh gives more, what a mesh misses is taken to go as its spacing.

| Source | Arithmetic | Change (W/(m K)) |
| --- | --- | --- |
| Mesh, carried on to an endless one | (0.580 − 0.531)/(∛(147/60) − 1) | 0.141 |
| Range of the constants | 0.542 − 0.531 | 0.011 |

The root of the sum of their squares is 0.141 W/(m K).

A finite mesh misses the longest sound waves, and relaxation times treat collisions that keep the crystal momentum as if they resisted the flow. Both tend to make the value too low, and leaving out four-phonon scattering and defects makes it too high.

### The polymorph's values

At 300 K the mean is 0.58 ± 0.14 W/(m K). That bar is the mean's alone, and covers the mesh and the range of the third-order constants, but those constants weren't tested against DFT for S4. It doesn't cover the harmonic supercell's size, four-phonon scattering, the shift of frequencies with temperature or defects, which may matter more.

At 300 K S4 conducts 0.423, 0.760 and 0.506 W/(m K) along its conventional axes a, b and c. Half of its particle part comes from mean free paths under 15 nm, and grains of 30 nm would bring the mean down to 0.443 W/(m K).

This is the lattice's part alone. If it is a metal, as in the DFT that relaxed it, the electrons carry heat too and scatter the phonons, and both are left out. For these phonons DFT's structure of S4 was relaxed afresh in the learned potential, which changed it by −5.0% in volume and up to 0.27 Å in an atom's place. The phonons are those of the result, which can differ from the search's structure too. The potential has no spins, so magnetic order, its heat capacity and its coupling to the lattice are left out. For Au in S4 42% of the rms force isn't harmonic at 600 K, so that element's motion is rough from there. No separate long-range electric term is added to the phonons, so the splitting of longitudinal from transverse optical modes is missing at Γ and rough near it. The values are for a perfect crystal, and assume that the phase survives at each temperature.



## Inelastic neutron scattering of polymorph S4

The phonons here are calculated in the learned interatomic potential that was used for the structure search.

A neutron that creates a phonon loses that phonon's energy, so the scattering at each momentum transfer Q maps the spectrum. For one mode of angular frequency ω and eigenvector e, the strength is |Σ b·exp(−Q·U·Q/2)·(Q·e)/√m|²·(n + 1)·ħ/(2ω). Σ runs over the primitive cell's N atoms, b is the natural element's coherent scattering length in pymatgen's table, U the atom's mean square displacement, m its mass and n the mode's occupation. The dynamical matrix is taken at Q with the atoms' positions in its phases, so e already holds the phase factor through which the atoms interfere. S(Q, E) is the sum of the strengths in an energy bin, averaged over the directions of Q, and divided by N and by the bin's width. Modes under 0.1 THz are left out.

### Polymorph S4

The phonons are the learned potential's, from a supercell of 1440 atoms. In each of 40 shells of Q, 0.25 1/Å thick, 100 vectors were drawn at random. The table gives S(Q, E) in thousandths of fm² per meV and atom, averaged over ranges of Q in 1/Å. Empty rows are skipped. Below the optical modes the scattering comes from few of the vectors, and is the least sure. Warming fills the low modes, but its thermal factor also weakens every one-phonon line, so the warm spectrum can lie under the cold one at high energies.

| Energy (meV) | 20 K, Q 0 to 2 | 20 K, Q 2 to 4 | 20 K, Q 4 to 6 | 20 K, Q 6 to 8 | 20 K, Q 8 to 10 | 300 K, Q 2 to 10 |
| --- | --- | --- | --- | --- | --- | --- |
| 0.0 to 0.7 | 0.8 | 20.3 | 38.0 | 53.2 | 39.3 | 261.0 |
| 0.7 to 1.3 | 3.3 | 35.6 | 70.4 | 245.4 | 153.0 | 686.8 |
| 1.3 to 2.0 | 2.8 | 29.6 | 78.8 | 172.0 | 245.8 | 585.8 |
| 2.0 to 2.7 | 2.9 | 44.8 | 109.1 | 181.5 | 235.0 | 577.7 |
| 2.7 to 3.4 | 5.1 | 55.5 | 129.0 | 248.7 | 340.1 | 657.4 |
| 3.4 to 4.0 | 3.5 | 46.0 | 117.6 | 199.2 | 326.7 | 514.8 |
| 4.0 to 4.7 | 4.1 | 50.5 | 114.9 | 226.4 | 341.2 | 490.7 |
| 4.7 to 5.4 | 4.0 | 46.5 | 114.3 | 220.3 | 337.3 | 433.0 |
| 5.4 to 6.1 | 4.7 | 53.3 | 137.1 | 244.9 | 367.9 | 441.9 |
| 6.1 to 6.7 | 4.2 | 46.5 | 119.5 | 196.3 | 319.0 | 347.6 |
| 6.7 to 7.4 | 3.7 | 36.3 | 96.4 | 177.6 | 263.0 | 271.0 |
| 7.4 to 8.1 | 4.5 | 43.6 | 111.9 | 206.3 | 307.2 | 293.6 |
| 8.1 to 8.8 | 3.1 | 31.6 | 78.8 | 149.5 | 241.6 | 201.0 |
| 8.8 to 9.4 | 4.7 | 41.6 | 106.5 | 184.5 | 295.3 | 238.1 |
| 9.4 to 10.1 | 6.7 | 57.4 | 150.9 | 267.6 | 412.0 | 313.7 |
| 10.1 to 10.8 | 7.0 | 54.4 | 137.3 | 262.8 | 391.2 | 284.2 |
| 10.8 to 11.4 | 6.6 | 43.0 | 115.9 | 215.9 | 316.8 | 224.9 |
| 11.4 to 12.1 | 4.8 | 31.4 | 85.2 | 168.3 | 240.1 | 161.8 |
| 12.1 to 12.8 | 4.2 | 28.3 | 73.8 | 134.3 | 197.3 | 130.9 |
| 12.8 to 13.5 | 5.5 | 34.0 | 95.4 | 163.9 | 231.2 | 153.5 |
| 13.5 to 14.1 | 6.5 | 43.3 | 109.7 | 187.5 | 293.9 | 176.8 |
| 14.1 to 14.8 | 6.7 | 40.1 | 111.0 | 191.3 | 307.0 | 174.6 |
| 14.8 to 15.5 | 6.1 | 35.3 | 92.5 | 164.4 | 260.3 | 144.3 |
| 15.5 to 16.2 | 7.7 | 41.0 | 115.2 | 205.3 | 317.2 | 169.0 |
| 16.2 to 16.8 | 5.8 | 35.9 | 89.1 | 165.2 | 246.8 | 134.3 |
| 16.8 to 17.5 | 4.4 | 27.0 | 69.8 | 126.0 | 208.0 | 104.4 |
| 17.5 to 18.2 | 3.0 | 18.9 | 52.8 | 95.5 | 148.8 | 74.6 |
| 18.2 to 18.9 | 2.8 | 16.8 | 46.7 | 77.2 | 124.8 | 61.6 |
| 18.9 to 19.5 | 3.9 | 21.8 | 57.6 | 112.8 | 167.0 | 81.5 |
| 19.5 to 20.2 | 3.0 | 18.0 | 43.9 | 86.5 | 125.8 | 62.8 |
| 20.2 to 20.9 | 2.5 | 16.6 | 38.0 | 80.0 | 122.1 | 56.5 |
| 20.9 to 21.5 | 2.7 | 15.4 | 40.6 | 77.7 | 114.2 | 53.4 |
| 21.5 to 22.2 | 2.0 | 10.6 | 28.5 | 53.0 | 79.9 | 35.7 |
| 22.2 to 22.9 | 1.0 | 5.3 | 14.7 | 29.6 | 38.3 | 18.0 |
| 22.9 to 23.6 | 0.2 | 0.9 | 2.8 | 4.9 | 7.1 | 3.1 |
| 23.6 to 24.2 | 0.0 | 0.2 | 0.4 | 0.6 | 1.1 | 0.4 |
| 25.6 to 26.3 | 1.0 | 3.2 | 8.5 | 20.8 | 33.6 | 12.5 |

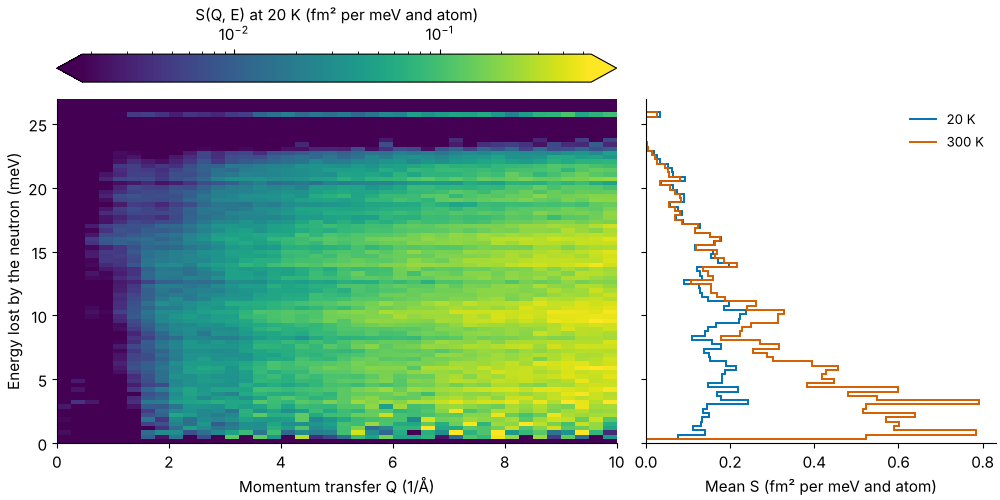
The coherent one-phonon scattering by a powder of S4 at 20 K (left, on a logarithmic scale), and its mean over Q from 2 to 10 1/Å at two temperatures (right). The speckle comes from sampling 100 vectors in each shell of Q.

These are the peaks of the mean spectrum at 20 K. A peak is a bin, 0.34 meV wide, that stands over three combined standard errors above the dip between it and any higher one. The search starts after the first bin that lies wholly above 0.1 THz, and at most the ten highest are listed.

| Energy (meV) | THz | S (fm² per meV and atom) | Standard error of S over ten batches of directions |
| --- | --- | --- | --- |
| 3.2 | 0.77 | 0.2415 | ±0.0123 |
| 4.2 | 1.02 | 0.2187 | ±0.0070 |
| 5.9 | 1.42 | 0.2137 | ±0.0044 |
| 7.6 | 1.83 | 0.1773 | ±0.0033 |
| 10.3 | 2.48 | 0.2385 | ±0.0044 |
| 14.0 | 3.38 | 0.1962 | ±0.0031 |
| 16.0 | 3.87 | 0.1774 | ±0.0036 |
| 17.0 | 4.11 | 0.1279 | ±0.0024 |
| 19.0 | 4.60 | 0.0903 | ±0.0020 |
| 20.7 | 5.01 | 0.0915 | ±0.0026 |

### Limits

As a test, six supercells were drawn from the harmonic phonons' own distribution of displacements, with zero-point motion. This is the rms force that the harmonic constants miss in them, as a share of the whole, at the first of 100, 300 and 600 K where it passes 40%. The test's supercell is smaller than the phonons', and has harmonic constants of its own. A large share need not shift an element's mean frequency much.

| T (K) | All atoms of S4 | Br | Sm | Au |
| --- | --- | --- | --- | --- |
| 600 | 38% | 36% | 39% | 42% |

The bars cover the sampling alone. Incoherent scattering, absorption, scattering by several phonons and the modes' widths are left out, as is which Q and E an instrument can reach. For these phonons DFT's structure of S4 was relaxed afresh in the learned potential, which changed it by −5.0% in volume and up to 0.27 Å in an atom's place. The phonons are those of the result, which can differ from the search's structure too. For Au in S4 42% of the rms force isn't harmonic at 600 K, so that element's motion is rough from there. No separate long-range electric term is added to the phonons, so the splitting of longitudinal from transverse optical modes is missing at Γ and rough near it. Neutrons are strongly absorbed by natural Sm, and that absorption is left out. The potential has no spins, and magnetic scattering is left out. The scattering length of Sm is complex and depends on energy, and one real number is used for it.

## Powder patterns and thermal motion of polymorph S4

DFT here is VASP in r²SCAN+rVV10.

The phonons here are calculated in the learned interatomic potential that was used for the structure search.

A powder pattern is how a laboratory would recognise the phase. The lines' places follow from the cell by Bragg's law, λ = 2d sin θ, and their strengths from the structure factor F = Σ f·exp(−2π² g·U·g)·exp(2πi g·r), summed over the atoms. Here g is the reciprocal vector of length 1/d, r an atom's place, U its tensor of mean square displacements, and f its scattering strength. For X-rays f starts at the atomic number and falls with sin θ/λ, and for neutrons it's a fixed length, which doesn't grow with the atomic number. Both come from standard tables for neutral, natural atoms. The wavelength is set to λ = 1.5406 Å (copper Kα₁) throughout.

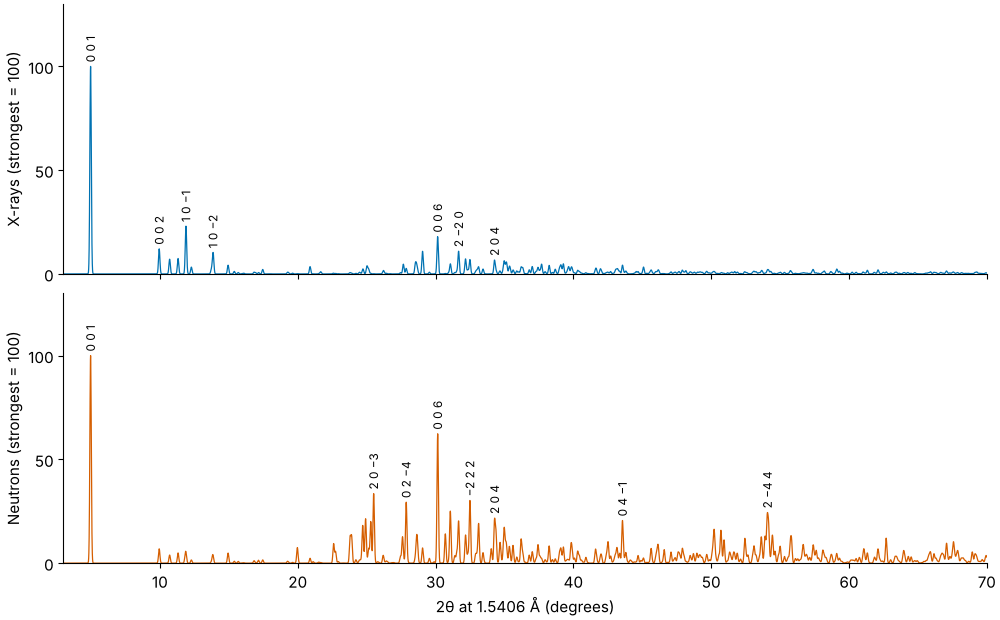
The calculated powder pattern of S4, for X-rays (top) and neutrons (bottom). Lines are given a full width of 0.12°, and some strong peaks are labelled, in the conventional cell of S4, by the reflection that adds the most at their top.

### Polymorph S4

DFT's static cell, in P-1, has a = 7.600, b = 8.265 and c = 18.061 Å, with α = 96.0°, β = 101.3° and γ = 90.8°. The thermal strain comes from the learned potential's phonons in twelve strained cells. To first order it is the elastic compliance times Σ E·γ/V, where E is a mode's energy with its zero-point part, γ its Grüneisen tensor and V the volume. At 300 K that gives 0.34%, 0.49% and 0.90% along a, b and c. The cell then has a = 7.625, b = 8.305 and c = 18.223 Å, with α = 95.8°, β = 101.3° and γ = 90.9°, which is 1.8% larger in volume. The fractional coordinates are left as DFT's.

#### Thermal motion

An atom of mass m has U = Σ E·e·e*/(m·ω²), averaged over the mesh's wave vectors and summed over the branches, where E is a mode's energy with its zero-point part and e the atom's part of its eigenvector. These come from the learned potential's harmonic phonons, on a mesh of 10×10×4. A finite mesh misses a little of the longest waves' motion. At 300 K the distinct sites have the following, in Å², with B = 8π²U for the mean.

| Element and Wyckoff letter | x | y | z | Least U | Middle | Greatest | Mean U | B |
| --- | --- | --- | --- | --- | --- | --- | --- | --- |
| Br i | 0.6960 | 0.8762 | 0.5007 | 0.0118 | 0.0174 | 0.0239 | 0.0177 | 1.40 |
| Br i | 0.7062 | 0.3803 | 0.5040 | 0.0131 | 0.0173 | 0.0237 | 0.0180 | 1.43 |
| Br i | 0.2447 | 0.4995 | 0.0156 | 0.0154 | 0.0176 | 0.0186 | 0.0172 | 1.36 |
| Br i | 0.2615 | 0.2177 | 0.8429 | 0.0151 | 0.0172 | 0.0230 | 0.0184 | 1.45 |
| Br i | 0.7299 | 0.3037 | 0.1689 | 0.0127 | 0.0154 | 0.0209 | 0.0163 | 1.29 |
| Br i | 0.2675 | 0.2945 | 0.1837 | 0.0120 | 0.0163 | 0.0182 | 0.0155 | 1.23 |
| Br i | 0.7256 | 0.1880 | 0.8177 | 0.0130 | 0.0164 | 0.0201 | 0.0165 | 1.30 |
| Br i | 0.9411 | 0.4239 | 0.6916 | 0.0132 | 0.0176 | 0.0203 | 0.0170 | 1.34 |
| Br i | 0.5636 | 0.5874 | 0.3270 | 0.0167 | 0.0175 | 0.0189 | 0.0177 | 1.40 |
| Br i | 0.0518 | 0.0789 | 0.3196 | 0.0119 | 0.0187 | 0.0194 | 0.0167 | 1.32 |
| Br i | 0.4381 | 0.9118 | 0.6719 | 0.0165 | 0.0175 | 0.0191 | 0.0177 | 1.40 |
| Sm i | 0.6480 | 0.6526 | 0.6188 | 0.0108 | 0.0121 | 0.0210 | 0.0146 | 1.15 |
| Sm i | 0.3495 | 0.8454 | 0.3806 | 0.0106 | 0.0123 | 0.0214 | 0.0148 | 1.17 |
| Sm i | 0.9923 | 0.4581 | 0.8615 | 0.0128 | 0.0143 | 0.0177 | 0.0149 | 1.18 |
| Sm i | 0.0108 | 0.9572 | 0.8456 | 0.0106 | 0.0115 | 0.0190 | 0.0137 | 1.08 |
| Au i | 0.1502 | 0.8104 | 0.0144 | 0.0115 | 0.0161 | 0.0224 | 0.0167 | 1.32 |
| Au i | 0.2045 | 0.1263 | 0.0125 | 0.0109 | 0.0137 | 0.0198 | 0.0148 | 1.17 |
| Au i | 0.4295 | 0.8926 | 0.9454 | 0.0105 | 0.0153 | 0.0234 | 0.0164 | 1.30 |

| T (K) | Mean U of Br | Mean U of Sm | Mean U of Au |
| --- | --- | --- | --- |
| 0 | 0.0023 | 0.0015 | 0.0014 |
| 100 | 0.0062 | 0.0051 | 0.0055 |
| 200 | 0.0116 | 0.0097 | 0.0107 |
| 300 | 0.0172 | 0.0145 | 0.0160 |
| 400 | 0.0228 | 0.0193 | 0.0212 |
| 600 | 0.0341 | 0.0289 | 0.0318 |
| 900 | 0.0511 | 0.0433 | 0.0477 |

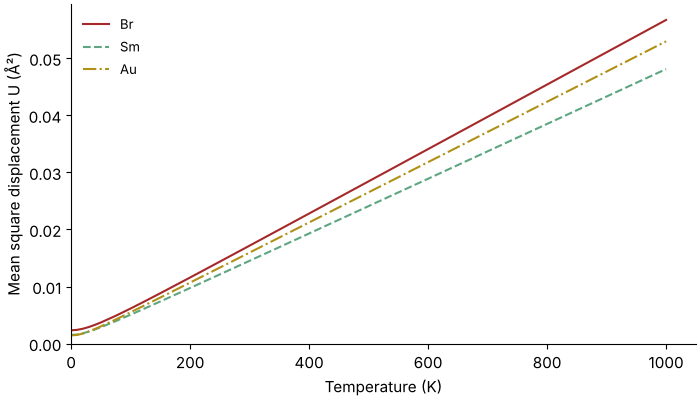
The harmonic mean square displacement along one direction in S4, averaged over directions and over each element's atoms. What remains at 0 K is zero-point motion.

#### The strongest X-ray line, worked through

For 0 0 1, d = 17.7667 Å, so 2θ = 4.97° and sin θ/λ = 0.0281 per Å. Each element's sum is over its atoms in the calculated cell of 36, and holds their phases and thermal factors.

| Element | f (electrons) | Sum, real part | Imaginary part |
| --- | --- | --- | --- |
| Br | 34.77 | −1.733 | 0.000 |
| Sm | 61.49 | −0.511 | 0.000 |
| Au | 78.63 | 5.862 | 0.000 |

Adding f times each sum gives |F| = 369.3 electrons. The line's strength is |F|² times the number of equivalent reflections, 2, times the Lorentz and polarisation factor (1 + cos²2θ)/(sin²θ·cos θ) = 1061.0. Neutrons have the same form without the factor 1 + cos²2θ.

#### Lines

From 2θ = 3.1° to 70°, 305 distinct reflections reach 1% of the strongest for X-rays or for neutrons. These are the 150 strongest. Reflections that overlap are listed apart.

| h k l | d (Å) | 2θ (°) | Equivalents | X-ray F (electrons) | X-ray strength (strongest = 100) | Neutron F (fm) | Neutron strength (strongest = 100) |
| --- | --- | --- | --- | --- | --- | --- | --- |
| 0 0 1 | 17.7667 | 4.97 | 2 | 369.3 | 100.0 | 32.5 | 100.0 |
| 0 0 2 | 8.8833 | 9.95 | 2 | 258.0 | 12.1 | 17.1 | 6.9 |
| 0 1 0 | 8.2571 | 10.71 | 2 | 213.0 | 7.1 | 13.8 | 3.9 |
| 0 1 −1 | 7.8124 | 11.32 | 2 | 230.6 | 7.5 | 16.4 | 4.9 |
| 1 0 0 | 7.4714 | 11.84 | 2 | 24.3 | 0.1 | 12.7 | 2.7 |
| 1 0 −1 | 7.4368 | 11.89 | 2 | 425.7 | 23.0 | 15.3 | 3.9 |
| 0 1 1 | 7.2008 | 12.28 | 2 | 166.7 | 3.3 | 9.9 | 1.5 |
| 0 1 −2 | 6.3969 | 13.83 | 2 | 216.0 | 4.4 | 16.7 | 3.4 |
| 1 0 −2 | 6.3777 | 13.87 | 2 | 270.7 | 6.8 | 8.4 | 0.9 |
| 0 0 3 | 5.9222 | 14.95 | 2 | 230.3 | 4.2 | 21.4 | 4.9 |
| 0 0 4 | 4.4417 | 19.97 | 2 | 58.3 | 0.1 | 35.4 | 7.5 |
| 1 0 3 | 4.2475 | 20.90 | 2 | 287.2 | 3.3 | 18.9 | 2.0 |
| 0 2 1 | 3.9302 | 22.61 | 2 | 61.4 | 0.1 | 44.3 | 9.3 |
| 0 2 −2 | 3.9062 | 22.75 | 2 | 87.5 | 0.3 | 34.3 | 5.5 |
| 2 0 0 | 3.7357 | 23.80 | 2 | 139.4 | 0.6 | 52.9 | 11.9 |
| 2 0 −2 | 3.7184 | 23.91 | 2 | 108.2 | 0.4 | 54.1 | 12.4 |
| 0 2 2 | 3.6004 | 24.71 | 2 | 164.8 | 0.8 | 58.0 | 13.3 |
| −1 2 1 | 3.5981 | 24.72 | 2 | 163.0 | 0.7 | 27.2 | 2.9 |
| 1 −2 1 | 3.5935 | 24.76 | 2 | 199.2 | 1.1 | 27.0 | 2.9 |
| 0 2 −3 | 3.5697 | 24.92 | 2 | 38.1 | 0.0 | 73.5 | 21.1 |
| 1 2 −2 | 3.5387 | 25.15 | 2 | 284.6 | 2.2 | 42.5 | 6.9 |
| 2 0 1 | 3.5174 | 25.30 | 2 | 96.1 | 0.2 | 72.0 | 19.6 |
| 1 0 −5 | 3.4898 | 25.50 | 2 | 40.8 | 0.0 | 35.2 | 4.6 |
| 2 0 −3 | 3.4887 | 25.51 | 2 | 49.3 | 0.1 | 87.8 | 28.8 |
| 2 1 −3 | 3.2464 | 27.45 | 2 | 167.8 | 0.6 | 31.6 | 3.2 |
| 0 2 3 | 3.2294 | 27.60 | 2 | 65.2 | 0.1 | 60.1 | 11.6 |
| 2 0 2 | 3.2219 | 27.66 | 2 | 458.6 | 4.7 | 26.9 | 2.3 |
| 0 2 −4 | 3.1984 | 27.87 | 2 | 350.4 | 2.7 | 96.2 | 29.1 |
| −1 2 3 | 3.1252 | 28.54 | 2 | 422.6 | 3.7 | 13.4 | 0.5 |
| 1 −2 3 | 3.1161 | 28.62 | 2 | 369.3 | 2.8 | 57.1 | 9.8 |
| 1 2 2 | 3.1088 | 28.69 | 2 | 275.9 | 1.6 | 48.5 | 7.0 |
| 1 2 −4 | 3.0705 | 29.06 | 2 | 737.8 | 10.9 | 50.2 | 7.3 |
| 1 0 −6 | 2.9623 | 30.14 | 2 | 553.9 | 5.7 | 30.5 | 2.5 |
| 0 0 6 | 2.9611 | 30.16 | 2 | 819.4 | 12.4 | 148.5 | 59.9 |
| 2 0 3 | 2.9090 | 30.71 | 2 | 112.0 | 0.2 | 73.3 | 14.1 |
| 2 0 −5 | 2.8766 | 31.06 | 2 | 243.1 | 1.0 | 70.1 | 12.6 |
| 0 2 4 | 2.8752 | 31.08 | 2 | 467.4 | 3.8 | 70.4 | 12.7 |
| 0 2 −5 | 2.8471 | 31.39 | 2 | 200.4 | 0.7 | 37.4 | 3.5 |
| −1 2 4 | 2.8345 | 31.54 | 2 | 258.3 | 1.1 | 43.2 | 4.7 |
| 2 −2 0 | 2.8227 | 31.67 | 2 | 778.6 | 10.1 | 84.5 | 17.7 |
| 2 2 −1 | 2.7799 | 32.17 | 2 | 660.6 | 7.0 | 73.3 | 12.9 |
| 0 3 −1 | 2.7648 | 32.35 | 2 | 268.0 | 1.1 | 36.7 | 3.2 |
| 2 −2 1 | 2.7547 | 32.48 | 2 | 344.5 | 1.9 | 55.6 | 7.3 |
| −2 2 2 | 2.7526 | 32.50 | 2 | 472.6 | 3.5 | 89.9 | 19.1 |
| 0 3 0 | 2.7524 | 32.50 | 2 | 330.4 | 1.7 | 43.6 | 4.5 |
| 2 2 −3 | 2.7023 | 33.12 | 2 | 466.8 | 3.3 | 90.4 | 18.6 |
| 0 3 1 | 2.6772 | 33.44 | 2 | 374.8 | 2.1 | 46.1 | 4.8 |
| 2 −2 2 | 2.6318 | 34.04 | 2 | 73.1 | 0.1 | 54.7 | 6.5 |
| 2 0 4 | 2.6140 | 34.28 | 2 | 682.4 | 6.5 | 95.5 | 19.5 |
| 2 2 1 | 2.6063 | 34.38 | 2 | 302.6 | 1.3 | 79.5 | 13.4 |
| 2 0 −6 | 2.5846 | 34.68 | 2 | 274.8 | 1.0 | 60.2 | 7.6 |
| 1 0 −7 | 2.5637 | 34.97 | 2 | 513.1 | 3.5 | 67.7 | 9.4 |
| 0 2 5 | 2.5618 | 35.00 | 2 | 437.0 | 2.6 | 57.9 | 6.9 |
| 0 3 2 | 2.5534 | 35.12 | 2 | 413.5 | 2.3 | 53.8 | 5.9 |
| 1 −2 5 | 2.5493 | 35.17 | 2 | 480.4 | 3.1 | 40.4 | 3.3 |
| 3 0 −1 | 2.5368 | 35.35 | 2 | 346.2 | 1.6 | 50.0 | 5.0 |
| 1 2 −6 | 2.5187 | 35.62 | 2 | 341.9 | 1.5 | 62.9 | 7.9 |
| 1 3 −3 | 2.5001 | 35.89 | 2 | 336.0 | 1.4 | 38.6 | 2.9 |
| 3 0 −3 | 2.4789 | 36.21 | 2 | 504.8 | 3.2 | 76.0 | 11.2 |
| −2 2 4 | 2.4708 | 36.33 | 2 | 470.3 | 2.7 | 49.2 | 4.6 |
| −3 1 1 | 2.4405 | 36.80 | 2 | 407.2 | 2.0 | 45.4 | 3.9 |
| 2 2 −5 | 2.4266 | 37.02 | 2 | 390.3 | 1.8 | 39.0 | 2.8 |
| 0 3 3 | 2.4003 | 37.44 | 2 | 429.3 | 2.1 | 60.4 | 6.6 |
| 3 0 −4 | 2.3843 | 37.70 | 2 | 611.3 | 4.3 | 29.0 | 1.5 |
| 2 0 5 | 2.3514 | 38.25 | 2 | 608.5 | 4.1 | 68.2 | 8.1 |
| 1 2 5 | 2.3082 | 38.99 | 2 | 430.1 | 2.0 | 40.2 | 2.7 |
| 2 −2 4 | 2.3027 | 39.09 | 2 | 511.0 | 2.7 | 53.9 | 4.9 |
| 2 2 3 | 2.2920 | 39.28 | 2 | 639.0 | 4.2 | 67.5 | 7.6 |
| 3 0 −5 | 2.2621 | 39.82 | 2 | 316.3 | 1.0 | 58.5 | 5.6 |
| 1 3 −5 | 2.2590 | 39.88 | 2 | 320.5 | 1.0 | 43.9 | 3.1 |
| 0 3 4 | 2.2355 | 40.31 | 2 | 370.4 | 1.3 | 55.3 | 4.9 |
| 2 −3 1 | 2.2291 | 40.43 | 2 | 346.6 | 1.2 | 47.0 | 3.5 |
| 2 −3 2 | 2.1698 | 41.59 | 2 | 360.6 | 1.2 | 47.0 | 3.3 |
| 3 −2 0 | 2.1684 | 41.62 | 2 | 209.1 | 0.4 | 43.0 | 2.8 |
| 3 0 3 | 2.1480 | 42.03 | 2 | 345.2 | 1.1 | 48.7 | 3.5 |
| −2 2 6 | 2.1274 | 42.46 | 2 | 240.9 | 0.5 | 43.3 | 2.7 |
| 2 0 6 | 2.1238 | 42.53 | 2 | 120.4 | 0.1 | 60.1 | 5.2 |
| 2 2 −7 | 2.0940 | 43.17 | 2 | 417.7 | 1.5 | 69.4 | 6.8 |
| 2 −3 3 | 2.0856 | 43.35 | 2 | 373.8 | 1.2 | 51.9 | 3.8 |
| 0 4 −1 | 2.0760 | 43.56 | 2 | 698.1 | 4.0 | 119.9 | 19.9 |
| 0 4 0 | 2.0643 | 43.82 | 2 | 342.4 | 1.0 | 46.4 | 3.0 |
| 0 4 1 | 2.0259 | 44.70 | 2 | 378.3 | 1.1 | 52.4 | 3.6 |
| 3 0 −7 | 1.9864 | 45.63 | 2 | 327.6 | 0.8 | 57.1 | 4.2 |
| 2 −3 4 | 1.9853 | 45.66 | 2 | 349.1 | 0.9 | 47.7 | 2.9 |
| 1 3 −7 | 1.9714 | 46.00 | 2 | 326.7 | 0.8 | 48.3 | 2.9 |
| 2 −2 6 | 1.9682 | 46.08 | 2 | 209.9 | 0.3 | 53.6 | 3.6 |
| 2 2 5 | 1.9655 | 46.15 | 2 | 223.1 | 0.4 | 53.9 | 3.6 |
| 3 2 2 | 1.9477 | 46.59 | 2 | 155.1 | 0.2 | 71.9 | 6.4 |
| 2 0 7 | 1.9284 | 47.09 | 2 | 369.3 | 0.9 | 64.5 | 5.0 |
| 2 0 −9 | 1.9095 | 47.58 | 2 | 86.9 | 0.1 | 52.2 | 3.2 |
| 4 0 −2 | 1.9059 | 47.68 | 2 | 341.1 | 0.8 | 50.3 | 3.0 |
| 4 0 −1 | 1.8973 | 47.91 | 2 | 478.8 | 1.5 | 69.8 | 5.7 |
| 4 0 −3 | 1.8928 | 48.03 | 2 | 343.9 | 0.8 | 52.8 | 3.3 |
| 2 −3 5 | 1.8769 | 48.46 | 2 | 361.3 | 0.8 | 51.0 | 3.0 |
| 4 0 0 | 1.8679 | 48.71 | 2 | 212.7 | 0.3 | 60.7 | 4.2 |
| 3 2 3 | 1.8527 | 49.14 | 2 | 301.5 | 0.6 | 51.3 | 3.0 |
| 1 3 −8 | 1.8335 | 49.68 | 2 | 408.8 | 1.0 | 58.1 | 3.7 |
| −2 2 8 | 1.8153 | 50.22 | 2 | 324.4 | 0.6 | 112.3 | 13.7 |
| 2 4 −1 | 1.8038 | 50.56 | 2 | 168.8 | 0.2 | 58.2 | 3.6 |
| −2 4 2 | 1.7990 | 50.70 | 2 | 77.0 | 0.0 | 88.1 | 8.3 |
| 2 4 −3 | 1.7988 | 50.71 | 2 | 202.2 | 0.2 | 72.2 | 5.6 |
| 2 2 −9 | 1.7914 | 50.94 | 2 | 204.6 | 0.2 | 100.4 | 10.7 |
| 2 4 0 | 1.7790 | 51.32 | 2 | 67.0 | 0.0 | 61.0 | 3.9 |
| 2 4 −4 | 1.7693 | 51.62 | 2 | 101.1 | 0.1 | 63.2 | 4.2 |
| 2 0 8 | 1.7611 | 51.88 | 2 | 298.4 | 0.5 | 57.0 | 3.4 |
| 1 2 8 | 1.7435 | 52.44 | 2 | 159.3 | 0.1 | 79.0 | 6.3 |
| 3 0 6 | 1.7427 | 52.47 | 2 | 220.4 | 0.3 | 60.1 | 3.7 |
| 1 −2 9 | 1.7364 | 52.67 | 2 | 11.9 | 0.0 | 60.4 | 3.7 |
| 4 −2 0 | 1.7260 | 53.01 | 2 | 344.5 | 0.6 | 55.4 | 3.1 |
| 3 0 −9 | 1.7231 | 53.11 | 2 | 423.9 | 0.9 | 54.0 | 2.9 |
| −4 2 3 | 1.7229 | 53.11 | 2 | 13.6 | 0.0 | 67.4 | 4.5 |
| 0 4 5 | 1.7077 | 53.62 | 2 | 321.7 | 0.5 | 94.0 | 8.6 |
| 4 2 −4 | 1.7001 | 53.89 | 2 | 81.4 | 0.0 | 76.1 | 5.6 |
| 0 2 −10 | 1.6989 | 53.92 | 2 | 191.7 | 0.2 | 62.5 | 3.8 |
| −2 4 4 | 1.6986 | 53.94 | 2 | 140.7 | 0.1 | 63.3 | 3.9 |
| 4 −2 1 | 1.6953 | 54.05 | 2 | 76.0 | 0.0 | 67.4 | 4.4 |
| 2 −4 4 | 1.6947 | 54.07 | 2 | 566.5 | 1.6 | 130.7 | 16.5 |
| 0 4 −7 | 1.6920 | 54.16 | 2 | 559.4 | 1.6 | 129.8 | 16.2 |
| 2 4 2 | 1.6849 | 54.41 | 2 | 210.0 | 0.2 | 82.0 | 6.4 |
| 2 2 7 | 1.6838 | 54.45 | 2 | 89.1 | 0.0 | 62.1 | 3.7 |
| 2 −2 8 | 1.6830 | 54.48 | 2 | 28.5 | 0.0 | 77.9 | 5.8 |
| 4 2 0 | 1.6785 | 54.63 | 2 | 11.8 | 0.0 | 75.4 | 5.4 |
| 4 0 −7 | 1.6717 | 54.88 | 2 | 300.4 | 0.4 | 60.0 | 3.4 |
| 2 4 −6 | 1.6686 | 54.99 | 2 | 243.0 | 0.3 | 67.1 | 4.2 |
| 4 2 −5 | 1.6676 | 55.02 | 2 | 313.6 | 0.5 | 66.5 | 4.1 |
| 1 0 −11 | 1.6479 | 55.74 | 2 | 443.9 | 0.9 | 83.8 | 6.5 |
| −4 2 5 | 1.6454 | 55.83 | 2 | 228.8 | 0.2 | 97.5 | 8.7 |
| 4 2 −6 | 1.6232 | 56.66 | 2 | 28.7 | 0.0 | 69.9 | 4.4 |
| 2 4 3 | 1.6225 | 56.69 | 2 | 320.0 | 0.5 | 64.8 | 3.7 |
| 2 4 −7 | 1.6042 | 57.39 | 2 | 268.3 | 0.3 | 62.6 | 3.4 |
| 2 0 −11 | 1.6034 | 57.43 | 2 | 484.9 | 1.0 | 67.1 | 3.9 |
| 4 −2 3 | 1.5983 | 57.63 | 2 | 286.6 | 0.4 | 77.1 | 5.2 |
| 4 2 2 | 1.5863 | 58.10 | 2 | 239.0 | 0.2 | 71.8 | 4.4 |
| 3 4 −1 | 1.5837 | 58.21 | 2 | 559.3 | 1.3 | 62.0 | 3.3 |
| 4 0 −9 | 1.5158 | 61.08 | 2 | 230.7 | 0.2 | 76.8 | 4.7 |
| 2 0 10 | 1.4933 | 62.11 | 2 | 667.7 | 1.6 | 82.3 | 5.3 |
| 2 0 −12 | 1.4811 | 62.67 | 2 | 117.5 | 0.1 | 59.6 | 2.7 |
| 0 0 12 | 1.4806 | 62.70 | 2 | 185.9 | 0.1 | 83.4 | 5.3 |
| 4 0 6 | 1.4545 | 63.96 | 2 | 252.1 | 0.2 | 69.1 | 3.6 |
| 4 2 −9 | 1.4473 | 64.31 | 2 | 297.2 | 0.3 | 62.2 | 2.9 |
| 0 2 −12 | 1.4433 | 64.51 | 2 | 211.4 | 0.2 | 61.7 | 2.8 |
| −2 4 8 | 1.4172 | 65.85 | 2 | 179.0 | 0.1 | 62.0 | 2.8 |
| 1 0 12 | 1.4001 | 66.76 | 2 | 133.8 | 0.1 | 65.2 | 3.0 |
| −3 4 7 | 1.3944 | 67.07 | 2 | 507.5 | 0.8 | 64.1 | 2.9 |
| 1 0 −13 | 1.3944 | 67.07 | 2 | 333.9 | 0.3 | 69.7 | 3.4 |
| 4 4 −4 | 1.3867 | 67.49 | 2 | 372.8 | 0.4 | 64.1 | 2.8 |
| 5 0 3 | 1.3849 | 67.59 | 2 | 401.9 | 0.5 | 92.3 | 5.9 |
| 4 2 −10 | 1.3832 | 67.68 | 2 | 244.8 | 0.2 | 63.0 | 2.7 |
| 0 6 1 | 1.3610 | 68.94 | 2 | 25.4 | 0.0 | 73.6 | 3.6 |
| 1 6 −2 | 1.3578 | 69.13 | 2 | 401.1 | 0.5 | 64.2 | 2.8 |

### Limits

As a test, six supercells were drawn from the harmonic phonons' own distribution of displacements, with zero-point motion. This is the rms force that the harmonic constants miss in them, as a share of the whole, at the first of 100, 300 and 600 K where it passes 40%. The test's supercell is smaller than the phonons', and has harmonic constants of its own. A large share need not shift an element's mean frequency much.

| T (K) | All atoms of S4 | Br | Sm | Au |
| --- | --- | --- | --- | --- |
| 600 | 38% | 36% | 39% | 42% |

Texture, absorption, anomalous scattering and diffuse scattering are left out. The neutron pattern is the nuclei's alone, with no magnetic lines. Neutrons are strongly absorbed by natural Sm, and that absorption is left out. For these phonons DFT's structure of S4 was relaxed afresh in the learned potential, which changed it by −5.0% in volume and up to 0.27 Å in an atom's place. Only the thermal motion and expansion come from the result, which can differ from the search's structure too. For Au in S4 42% of the rms force isn't harmonic at 600 K, so that element's motion is rough from there. No separate long-range electric term is added to the phonons, so the splitting of longitudinal from transverse optical modes is missing at Γ and rough near it.

DFT did not finish relaxing S4, so its peaks' angles, and their shifts in the learned potential's cell, are for a cell that isn't at DFT's minimum.

## Local structure and the atoms' vibrations of polymorph S4

The phonons here are calculated in the learned interatomic potential that was used for the structure search.

Total scattering and X-ray absorption fine structure see distances between atoms, blurred by vibration. Neighbours tend to move together, so the blur is less than their separate motions would give. For two atoms joined by the unit vector d, the mean square relative displacement is σ² = d·U₁·d + d·U₂·d − 2⟨(d·u₁)(d·u₂)⟩, where U is an atom's own mean square displacement and the last term is summed over all the phonons with their phases.

### Polymorph S4

The phonons are the learned potential's, from a supercell of 1440 atoms and a mesh of 10×10×4 wave vectors. Distances are those of its static structure, with no thermal expansion.

#### Near contacts

Each row is a set of contacts that symmetry makes equal, in the first shell of its two elements. Two elements are listed if their shortest distance is within 1.25 times the larger of their nearest-neighbour distances. A shell ends at the widest gap in their distances that begins within 1.35 times the shortest. σ² is in Å². The last column is the share of the two atoms' separate motion at 300 K that their moving together removes.

| Pair | Length (Å) | In the primitive cell | σ² at 20 K | σ² at 100 K | σ² at 200 K | σ² at 300 K | σ² at 450 K | σ² at 600 K | Correlation |
| --- | --- | --- | --- | --- | --- | --- | --- | --- | --- |
| Sm–Br | 2.859 | 2 | 0.0022 | 0.0028 | 0.0046 | 0.0066 | 0.0096 | 0.0127 | 80% |
| Sm–Br | 2.860 | 2 | 0.0022 | 0.0028 | 0.0046 | 0.0065 | 0.0096 | 0.0127 | 80% |
| Sm–Br | 2.860 | 2 | 0.0021 | 0.0028 | 0.0045 | 0.0065 | 0.0095 | 0.0125 | 80% |
| Sm–Br | 2.864 | 2 | 0.0021 | 0.0028 | 0.0045 | 0.0065 | 0.0095 | 0.0126 | 79% |
| Sm–Br | 2.864 | 2 | 0.0022 | 0.0028 | 0.0046 | 0.0066 | 0.0097 | 0.0128 | 80% |
| Sm–Br | 2.875 | 2 | 0.0023 | 0.0030 | 0.0049 | 0.0070 | 0.0103 | 0.0137 | 78% |
| Sm–Br | 2.914 | 2 | 0.0023 | 0.0031 | 0.0052 | 0.0074 | 0.0109 | 0.0145 | 73% |
| Sm–Br | 2.915 | 2 | 0.0022 | 0.0031 | 0.0050 | 0.0073 | 0.0107 | 0.0141 | 75% |
| Sm–Br | 2.955 | 2 | 0.0025 | 0.0037 | 0.0064 | 0.0092 | 0.0137 | 0.0181 | 72% |
| Sm–Br | 2.958 | 2 | 0.0025 | 0.0036 | 0.0061 | 0.0089 | 0.0131 | 0.0174 | 70% |
| Sm–Br | 2.959 | 2 | 0.0024 | 0.0035 | 0.0059 | 0.0085 | 0.0125 | 0.0166 | 70% |
| Sm–Br | 2.980 | 2 | 0.0025 | 0.0037 | 0.0064 | 0.0092 | 0.0136 | 0.0181 | 71% |
| Sm–Br | 2.985 | 2 | 0.0026 | 0.0039 | 0.0068 | 0.0099 | 0.0146 | 0.0194 | 71% |
| Sm–Br | 2.986 | 2 | 0.0026 | 0.0039 | 0.0067 | 0.0097 | 0.0144 | 0.0190 | 68% |
| Sm–Br | 2.987 | 2 | 0.0025 | 0.0036 | 0.0062 | 0.0090 | 0.0132 | 0.0175 | 65% |
| Sm–Br | 2.993 | 2 | 0.0026 | 0.0040 | 0.0069 | 0.0100 | 0.0148 | 0.0196 | 67% |
| Sm–Br | 2.997 | 2 | 0.0026 | 0.0037 | 0.0064 | 0.0093 | 0.0137 | 0.0182 | 69% |
| Sm–Br | 3.004 | 2 | 0.0027 | 0.0041 | 0.0071 | 0.0103 | 0.0153 | 0.0203 | 65% |
| Sm–Br | 3.004 | 2 | 0.0027 | 0.0042 | 0.0073 | 0.0106 | 0.0157 | 0.0209 | 63% |
| Sm–Br | 3.010 | 2 | 0.0027 | 0.0042 | 0.0073 | 0.0107 | 0.0158 | 0.0210 | 66% |
| Sm–Br | 3.015 | 2 | 0.0027 | 0.0043 | 0.0075 | 0.0109 | 0.0161 | 0.0214 | 63% |
| Sm–Br | 3.024 | 2 | 0.0028 | 0.0044 | 0.0077 | 0.0112 | 0.0165 | 0.0220 | 63% |
| Sm–Br | 3.036 | 2 | 0.0028 | 0.0046 | 0.0080 | 0.0117 | 0.0174 | 0.0230 | 62% |
| Sm–Br | 3.062 | 2 | 0.0029 | 0.0048 | 0.0086 | 0.0125 | 0.0186 | 0.0247 | 56% |
| Sm–Br | 3.097 | 2 | 0.0031 | 0.0055 | 0.0099 | 0.0146 | 0.0217 | 0.0288 | 52% |
| Sm–Br | 3.112 | 2 | 0.0031 | 0.0055 | 0.0098 | 0.0144 | 0.0214 | 0.0284 | 47% |
| Sm–Br | 3.168 | 2 | 0.0038 | 0.0079 | 0.0147 | 0.0218 | 0.0325 | 0.0432 | 35% |
| Sm–Br | 3.181 | 2 | 0.0037 | 0.0072 | 0.0133 | 0.0197 | 0.0293 | 0.0390 | 35% |
| Au–Br | 2.548 | 2 | 0.0018 | 0.0022 | 0.0036 | 0.0051 | 0.0074 | 0.0098 | 81% |
| Au–Br | 2.724 | 2 | 0.0026 | 0.0043 | 0.0076 | 0.0112 | 0.0166 | 0.0220 | 62% |
| Sm–Au | 3.064 | 2 | 0.0020 | 0.0036 | 0.0066 | 0.0097 | 0.0145 | 0.0192 | 61% |
| Sm–Au | 3.080 | 2 | 0.0021 | 0.0039 | 0.0072 | 0.0106 | 0.0158 | 0.0210 | 59% |
| Sm–Au | 3.126 | 2 | 0.0024 | 0.0050 | 0.0093 | 0.0137 | 0.0204 | 0.0272 | 61% |
| Sm–Au | 3.163 | 2 | 0.0026 | 0.0059 | 0.0110 | 0.0164 | 0.0244 | 0.0325 | 51% |
| Sm–Au | 3.267 | 2 | 0.0028 | 0.0066 | 0.0125 | 0.0186 | 0.0277 | 0.0369 | 39% |
| Sm–Au | 3.303 | 2 | 0.0025 | 0.0056 | 0.0106 | 0.0157 | 0.0235 | 0.0312 | 41% |
| Sm–Au | 3.355 | 2 | 0.0038 | 0.0108 | 0.0209 | 0.0311 | 0.0465 | 0.0619 | 17% |
| Au–Au | 2.554 | 1 | 0.0010 | 0.0013 | 0.0020 | 0.0028 | 0.0041 | 0.0054 | 89% |
| Au–Au | 2.644 | 2 | 0.0012 | 0.0016 | 0.0027 | 0.0039 | 0.0057 | 0.0076 | 83% |
| Au–Au | 2.718 | 2 | 0.0014 | 0.0022 | 0.0039 | 0.0057 | 0.0084 | 0.0112 | 74% |
| Au–Au | 2.794 | 2 | 0.0018 | 0.0031 | 0.0057 | 0.0084 | 0.0125 | 0.0166 | 73% |
| Au–Au | 2.804 | 2 | 0.0017 | 0.0032 | 0.0059 | 0.0087 | 0.0129 | 0.0172 | 69% |
| Au–Au | 2.836 | 2 | 0.0019 | 0.0036 | 0.0067 | 0.0098 | 0.0146 | 0.0194 | 71% |

Where a shell is narrow, a measurement sees its thermal σ² and the static variance of its lengths added together. By kind, and split at any gap of over 0.2 Å, these are:

| Pair | Contacts in the primitive cell | Mean length (Å) | Static variance (Å²) | Thermal σ² at 20 K (Å²) | At 300 K | Range of lengths (Å) | Range of σ² at 300 K |
| --- | --- | --- | --- | --- | --- | --- | --- |
| Sm–Br | 56 | 2.983 | 0.0076 | 0.0026 | 0.0102 | 2.859 to 3.181 | 0.0065 to 0.0218 |
| Au–Br | 4 | 2.636 | 0.0077 | 0.0022 | 0.0081 | 2.548 to 2.724 | 0.0051 to 0.0112 |
| Sm–Au | 14 | 3.194 | 0.0112 | 0.0026 | 0.0165 | 3.064 to 3.355 | 0.0097 to 0.0311 |
| Au–Au | 11 | 2.741 | 0.0079 | 0.0015 | 0.0069 | 2.554 to 2.836 | 0.0028 to 0.0098 |

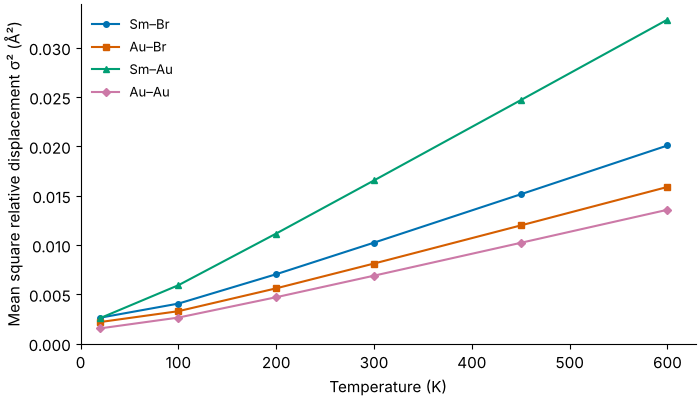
The mean σ² of each kind of near contact in S4. A stiff bond has a small value that rises slowly.

#### Pair distribution

Every pair within 13.5 Å adds a Gaussian of variance σ² at its distance. With ρᵢⱼ(r) the pairs of two elements per Å and per atom, each counted from both of its atoms, ρ the atoms per Å³ and w an element's weight, G(r) = Σ wᵢ·wⱼ·ρᵢⱼ(r)/(⟨w⟩²·r) − 4πr·ρ. Here ρ = 1/29.161. For X-rays w is taken as the atomic number, and for neutrons it is the natural element's scattering length in pymatgen's table. At 300 K, in 1/Å²:

| r (Å) | X-rays | neutrons |
| --- | --- | --- |
| 1.20 | −0.52 | −0.52 |
| 1.30 | −0.56 | −0.56 |
| 1.40 | −0.60 | −0.60 |
| 1.50 | −0.65 | −0.65 |
| 1.60 | −0.69 | −0.69 |
| 1.70 | −0.73 | −0.73 |
| 1.80 | −0.78 | −0.78 |
| 1.90 | −0.82 | −0.82 |
| 2.00 | −0.86 | −0.86 |
| 2.10 | −0.90 | −0.90 |
| 2.20 | −0.95 | −0.95 |
| 2.30 | −0.99 | −0.99 |
| 2.40 | −0.99 | −0.98 |
| 2.50 | −0.49 | −0.49 |
| 2.60 | 0.37 | 0.13 |
| 2.70 | 1.00 | 0.39 |
| 2.80 | 1.98 | 0.44 |
| 2.90 | 2.81 | 0.12 |
| 3.00 | 2.77 | −0.18 |
| 3.10 | 1.97 | −0.34 |
| 3.20 | 0.85 | −0.42 |
| 3.30 | 0.17 | −0.20 |
| 3.40 | −0.12 | 0.41 |
| 3.50 | −0.08 | 1.45 |
| 3.60 | 0.07 | 2.29 |
| 3.70 | 0.07 | 2.30 |
| 3.80 | −0.06 | 1.73 |
| 3.90 | −0.19 | 1.00 |
| 4.00 | −0.01 | 0.51 |
| 4.10 | 0.34 | 0.32 |
| 4.20 | 0.02 | 0.01 |
| 4.30 | −0.72 | −0.50 |
| 4.40 | −1.16 | −0.91 |
| 4.50 | −1.27 | −1.09 |
| 4.60 | −1.24 | −1.18 |
| 4.70 | −1.04 | −1.21 |
| 4.80 | −0.43 | −1.04 |
| 4.90 | 0.42 | −0.64 |
| 5.00 | 0.98 | −0.24 |
| 5.10 | 0.93 | −0.08 |
| 5.20 | 0.43 | −0.05 |
| 5.30 | 0.02 | 0.20 |
| 5.40 | −0.24 | 0.60 |
| 5.50 | −0.27 | 1.14 |
| 5.60 | −0.07 | 1.52 |
| 5.70 | 0.01 | 1.17 |
| 5.80 | −0.08 | 0.31 |
| 5.90 | −0.15 | −0.41 |
| 6.00 | −0.12 | −0.74 |
| 6.10 | −0.02 | −0.81 |
| 6.20 | 0.09 | −0.77 |
| 6.30 | 0.23 | −0.63 |
| 6.40 | 0.48 | −0.34 |
| 6.50 | 0.71 | 0.05 |
| 6.60 | 0.62 | 0.36 |
| 6.70 | 0.28 | 0.52 |
| 6.80 | −0.01 | 0.59 |
| 6.90 | −0.17 | 0.56 |
| 7.00 | −0.30 | 0.34 |
| 7.10 | −0.46 | −0.04 |
| 7.20 | −0.54 | −0.35 |
| 7.30 | −0.37 | −0.36 |
| 7.40 | 0.11 | −0.08 |
| 7.50 | 0.60 | 0.12 |
| 7.60 | 0.65 | −0.10 |
| 7.70 | 0.29 | −0.48 |
| 7.80 | −0.05 | −0.60 |
| 7.90 | −0.25 | −0.42 |
| 8.00 | −0.37 | −0.20 |

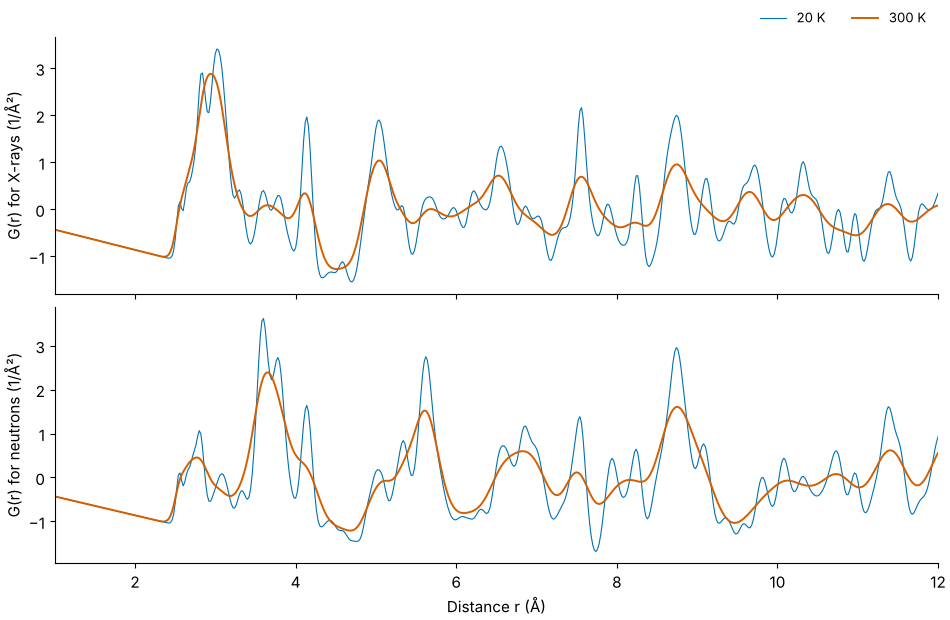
The reduced pair distribution function of S4 at 20 and 300 K, weighted for X-rays and for neutrons. The peaks' widths come from harmonic vibration alone, with no instrument's blur.

#### Kinetic energies and isotopes

An atom's kinetic energy K is half of its share of every mode's energy, and its mean force constant is its mass times its mean square angular frequency. K exceeds the classical 3kT/2 by an amount that, when hot, goes as the force constant over the mass, so among one element's sites the stiffest draws the heavy isotopes most. Modes too soft to count elsewhere are given their classical energy here. For a nominal isotope one unit heavier than the element's mean mass m, whether or not it has one, ln β = (K/kT − 3/2)/(m + 1), to first order in the mass. For the first site below at 300 K that is (39.795/25.852 − 1.5)/(79.90 + 1) = 0.49×10⁻³. Between two phases at equilibrium the difference of their 1000 ln β is the vibrational part of the fractionation, per thousand. In the heaviest elements the nucleus's size matters more.

| Element | Atoms | Nearest neighbour (Å) | K at 20 K (meV) | K at 300 K | K at 600 K | Force constant (N/m) | 1000 ln β at 300 K | At 600 K |
| --- | --- | --- | --- | --- | --- | --- | --- | --- |
| Br | 2 | 3.004 | 10.411 | 39.795 | 78.067 | 65 | 0.49 | 0.12 |
| Br | 2 | 2.986 | 10.279 | 39.768 | 78.054 | 63 | 0.47 | 0.12 |
| Br | 2 | 2.724 | 10.255 | 39.760 | 78.050 | 63 | 0.47 | 0.12 |
| Br | 2 | 2.864 | 10.103 | 39.767 | 78.053 | 63 | 0.47 | 0.12 |
| Br | 2 | 2.548 | 11.166 | 39.965 | 78.153 | 76 | 0.57 | 0.14 |
| Br | 2 | 2.915 | 10.958 | 39.889 | 78.114 | 71 | 0.53 | 0.13 |
| Br | 2 | 2.914 | 10.497 | 39.808 | 78.074 | 66 | 0.49 | 0.12 |
| Br | 2 | 3.004 | 10.054 | 39.721 | 78.030 | 60 | 0.45 | 0.11 |
| Br | 2 | 2.859 | 10.464 | 39.832 | 78.086 | 67 | 0.50 | 0.13 |
| Br | 2 | 2.987 | 10.353 | 39.781 | 78.060 | 64 | 0.48 | 0.12 |
| Br | 2 | 2.860 | 10.486 | 39.835 | 78.088 | 67 | 0.51 | 0.13 |
| Sm | 2 | 2.860 | 9.661 | 39.726 | 78.033 | 114 | 0.24 | 0.06 |
| Sm | 2 | 2.859 | 9.616 | 39.721 | 78.030 | 113 | 0.24 | 0.06 |
| Sm | 2 | 2.875 | 9.171 | 39.639 | 77.989 | 103 | 0.22 | 0.06 |
| Sm | 2 | 2.864 | 10.184 | 39.809 | 78.075 | 124 | 0.26 | 0.07 |
| Au | 2 | 2.644 | 7.564 | 39.375 | 77.856 | 94 | 0.12 | 0.03 |
| Au | 2 | 2.644 | 8.309 | 39.495 | 77.916 | 113 | 0.14 | 0.04 |
| Au | 2 | 2.548 | 8.699 | 39.630 | 77.986 | 134 | 0.17 | 0.04 |

### Limits

As a test, six supercells were drawn from the harmonic phonons' own distribution of displacements, with zero-point motion. This is the rms force that the harmonic constants miss in them, as a share of the whole, at the first of 100, 300 and 600 K where it passes 40%. The test's supercell is smaller than the phonons', and has harmonic constants of its own. A large share need not shift an element's mean frequency much.

| T (K) | All atoms of S4 | Br | Sm | Au |
| --- | --- | --- | --- | --- |
| 600 | 38% | 36% | 39% | 42% |

The motion is harmonic, so the peaks are symmetric. These values have no error bar of their own. For these phonons DFT's structure of S4 was relaxed afresh in the learned potential, which changed it by −5.0% in volume and up to 0.27 Å in an atom's place. The phonons are those of the result, which can differ from the search's structure too. The potential has no spins, so magnetic order, its heat capacity and its coupling to the lattice are left out. For Au in S4 42% of the rms force isn't harmonic at 600 K, so that element's motion is rough from there. No separate long-range electric term is added to the phonons, so the splitting of longitudinal from transverse optical modes is missing at Γ and rough near it. Neutrons are strongly absorbed by natural Sm, and that absorption is left out.
